# Simulated properties of Ba5Mg4Br18, polymorph S4

The nominal charges in Ba5Mg4Br18 are Ba +2, Mg +2 and Br -1. A structure search gave the polymorphs and their orderings their names. “The learned potential” is the interatomic potential of that search. Our DFT code, like VASP, is a plane-wave DFT code. These logs supplement a report on the compound, whose other calculations supply the inputs that aren't derived here.

S4, an ordered state, as relaxed in r²SCAN+rVV10 with no U, in fractional coordinates:
P-1; a 9.069, b 9.568, c 9.947, α 77.6, β 77.0, γ 89.0
Ba 2i 0.885 0.732 0.573
Ba 2i 0.734 0.458 0.160
Ba 1a 0.000 0.000 0.000
Mg 2i 0.441 0.011 0.688
Mg 2i 0.307 0.720 0.230
Br 2i 0.340 0.835 0.942
Br 2i 0.055 0.310 0.105
Br 2i 0.016 0.691 0.236
Br 2i 0.226 0.580 0.505
Br 2i 0.515 0.800 0.562
Br 2i 0.368 0.473 0.167
Br 2i 0.724 0.019 0.727
Br 2i 0.845 0.017 0.341
Br 2i 0.392 0.229 0.809
Ba has 9 or 10 Br at 3.20–4.06 Å (uncounted ones from 4.06); Mg has 6 Br at 2.60–2.79 Å.
By those neighbours, the Ba polyhedra share edges and faces with one another and form a three-dimensional network; the Mg polyhedra share corners and edges with one another and form chains. All the bonds between cations and anions together form a three-dimensional network.

A calculation below may use another cell or other axes, or relax the structure again.

## Charges and bonding of Ba5Mg4Br18 in polymorph S4

It is one ordered structure, in space group P-1.

Bader's analysis divides space at the surfaces across which the electron density has no gradient, so that each nucleus has a basin. The basins were found in the density of all electrons, rebuilt from the projector-augmented waves, with the weights of Yu and Trinkle in critic2. The smooth valence density was then added up in them, since a grid can't resolve the cusps at the nuclei.

The cell has 27 atoms, and these vectors in Å, which fix the axes x, y and z and all fractional coordinates: a₁ = (9.0685, 0.0117, 0.0143); a₂ = (0.1487, 9.5668, 0.0167); a₃ = (2.2277, 2.0772, 9.4694). The density is that of r²SCAN+rVV10 in VASP at 600 eV, on a 3×3×3 mesh of k-points, and is tabulated on a grid of 160×160×180 points.

```
       N       E                     dE             d eps       ncg     rms          rms(c)
DAV:   1    -0.445990163021E+03   -0.44599E+03   -0.59045E+00  3848   0.903E+00    0.154E+00
DAV:   2    -0.445998840810E+03   -0.86778E-02   -0.42926E-01  5528   0.353E+00    0.112E+00
DAV:   3    -0.445976023976E+03    0.22817E-01   -0.27566E-01  4432   0.125E+00    0.460E-01
DAV:   4    -0.445970328962E+03    0.56950E-02   -0.45710E-02  4528   0.715E-01    0.216E-01
DAV:   5    -0.445970380810E+03   -0.51849E-04   -0.26647E-03  5048   0.182E-01    0.127E-01
DAV:   6    -0.445970014728E+03    0.36608E-03   -0.16460E-03  4384   0.986E-02    0.232E-02
DAV:   7    -0.445970046669E+03   -0.31941E-04   -0.29960E-04  4936   0.549E-02    0.172E-02
DAV:   8    -0.445970047260E+03   -0.59104E-06   -0.44196E-05  3960   0.210E-02
   1 F= -.44597005E+03 E0= -.44597005E+03  d E =-.843651E-13
```

This is critic2's table, with the atoms in order of atomic number. Volumes are in bohr³, each of 0.14818 Å³. The last column has the valence electrons in each basin, and the columns cp, ncp and mult, which label the sites, aren't used. Nor are Pop and Lap, the sums of the whole density and its Laplacian, which the cusps spoil.

```
* Integrated atomic properties
# Integrable properties 1 to 4
# Id   cp   ncp   Name  Z   mult     Volume            Pop             Lap          electrons
  1    1    1      Mg   12  --   4.08759382E+01  1.02346596E+01 -1.16986108E+00  3.32903786E-01
  2    2    2      Mg   12  --   4.13151928E+01  1.02907534E+01  2.05785835E+00  3.30263249E-01
  3    3    2      Mg   12  --   4.13151928E+01  1.02907534E+01  2.05785835E+00  3.30263249E-01
  4    4    1      Mg   12  --   4.08759382E+01  1.02346596E+01 -1.16986108E+00  3.32903786E-01
  5    5    3      Br   35  --   2.41147371E+02  3.43981888E+01 -1.16879142E+00  7.82360693E+00
  6    6    4      Br   35  --   2.39013291E+02  3.45318489E+01  6.19792286E+01  7.77561995E+00
  7    7    5      Br   35  --   2.37371524E+02  3.43463440E+01  9.55179602E+00  7.81313361E+00
  8    8    6      Br   35  --   2.63381771E+02  3.91424133E+01  3.52726253E+00  7.81086413E+00
  9    9    7      Br   35  --   2.41335673E+02  3.49543517E+01  4.77162316E-01  7.82727597E+00
  10   10   8      Br   35  --   2.37127602E+02  3.55806289E+01  1.74500141E-01  7.79627882E+00
  11   11   6      Br   35  --   2.63381771E+02  3.91424133E+01  3.52726253E+00  7.81086413E+00
  12   12   8      Br   35  --   2.37127602E+02  3.55806289E+01  1.74500141E-01  7.79627882E+00
  13   13   5      Br   35  --   2.37371524E+02  3.43463440E+01  9.55179602E+00  7.81313361E+00
  14   14   9      Br   35  --   2.58569342E+02  4.23578342E+01  1.05472000E+02  7.83569889E+00
  15   15   10     Br   35  --   2.41268616E+02  3.45909461E+01  5.94026936E+00  7.80783600E+00
  16   16   7      Br   35  --   2.41335673E+02  3.49543517E+01  4.77162317E-01  7.82727597E+00
  17   17   11     Br   35  --   2.58775137E+02  3.45721801E+01  4.84065451E-01  7.82814205E+00
  18   18   4      Br   35  --   2.39013291E+02  3.45318489E+01  6.19792286E+01  7.77561995E+00
  19   19   3      Br   35  --   2.41147371E+02  3.43981888E+01 -1.16879143E+00  7.82360693E+00
  20   20   11     Br   35  --   2.58775137E+02  3.45721801E+01  4.84065451E-01  7.82814205E+00
  21   21   9      Br   35  --   2.58569342E+02  4.23578342E+01  1.05472000E+02  7.83569889E+00
  22   22   10     Br   35  --   2.41268616E+02  3.45909461E+01  5.94026933E+00  7.80783600E+00
  23   23   12     Ba   56  --   1.89626384E+02  5.37543614E+01 -2.51541334E+00  8.40706474E+00
  24   24   13     Ba   56  --   1.84995391E+02  5.28217906E+01 -1.87524413E+00  8.41585325E+00
  25   25   13     Ba   56  --   1.84995391E+02  5.28217906E+01 -1.87524413E+00  8.41585325E+00
  26   26   12     Ba   56  --   1.89626384E+02  5.37543614E+01 -2.51541334E+00  8.40706474E+00
  27   27   14     Ba   56  --   1.90158740E+02  4.25154628E+02 -3.65869666E+02  8.39091704E+00
------------------------------------------------------------------------------------------------
  Sum                            5.53976520E+03  1.32830723E+03  1.56524038E-09  1.84000000E+02
```

critic2 took 15.6 s, reading the grids included, with 16 threads (AMD EPYC).

The basins hold 184.000 of the cell's 184 valence electrons, and fill 820.91 of its 820.91 Å³. An atom's charge is the valence count that the calculation gives it, less the electrons N in its basin. Its radius is that of a sphere of the basin's volume.

| Site | Atoms | Fractional position | Valence | N | Charge (e) | Volume (Å³) | Radius (Å) |
| --- | --- | --- | --- | --- | --- | --- | --- |
| Ba1 | 2 | 0.885 0.732 0.573 | 10 | 8.407 | +1.593 | 28.10 | 1.89 |
| Ba2 | 2 | 0.734 0.458 0.160 | 10 | 8.416 | +1.584 | 27.41 | 1.87 |
| Ba3 | 1 | 0.000 0.000 0.000 | 10 | 8.391 | +1.609 | 28.18 | 1.89 |
| Mg1 | 2 | 0.441 0.011 0.688 | 2 | 0.333 | +1.667 | 6.06 | 1.13 |
| Mg2 | 2 | 0.307 0.720 0.230 | 2 | 0.330 | +1.670 | 6.12 | 1.13 |
| Br1 | 2 | 0.340 0.835 0.942 | 7 | 7.824 | -0.824 | 35.73 | 2.04 |
| Br2 | 2 | 0.055 0.310 0.105 | 7 | 7.776 | -0.776 | 35.42 | 2.04 |
| Br3 | 2 | 0.016 0.691 0.236 | 7 | 7.813 | -0.813 | 35.17 | 2.03 |
| Br4 | 2 | 0.226 0.580 0.505 | 7 | 7.811 | -0.811 | 39.03 | 2.10 |
| Br5 | 2 | 0.515 0.800 0.562 | 7 | 7.827 | -0.827 | 35.76 | 2.04 |
| Br6 | 2 | 0.368 0.473 0.167 | 7 | 7.796 | -0.796 | 35.14 | 2.03 |
| Br7 | 2 | 0.724 0.019 0.727 | 7 | 7.836 | -0.836 | 38.32 | 2.09 |
| Br8 | 2 | 0.845 0.017 0.341 | 7 | 7.808 | -0.808 | 35.75 | 2.04 |
| Br9 | 2 | 0.392 0.229 0.809 | 7 | 7.828 | -0.828 | 38.35 | 2.09 |

For an error bar the charges were found again in r²SCAN with lighter settings: 500 eV, a 1×1×1 mesh, a grid of 128×144×144 points and no rVV10.

```
* Integrated atomic properties
# Integrable properties 1 to 4
# Id   cp   ncp   Name  Z   mult     Volume            Pop             Lap          electrons
  1    1    1      Mg   12  --   4.09535416E+01  1.01487875E+01  9.60801777E-01  3.32013272E-01
  2    2    2      Mg   12  --   4.14592596E+01  1.03147175E+01 -5.69621352E-01  3.29684707E-01
  3    3    2      Mg   12  --   4.14592596E+01  1.03147175E+01 -5.69621352E-01  3.29684707E-01
  4    4    1      Mg   12  --   4.09535416E+01  1.01487875E+01  9.60801777E-01  3.32013272E-01
  5    5    3      Br   35  --   2.41004101E+02  3.44650262E+01 -1.15703296E+00  7.82486035E+00
  6    6    4      Br   35  --   2.39228032E+02  3.53489646E+01 -1.06405769E+02  7.78098854E+00
  7    7    5      Br   35  --   2.37287352E+02  3.50008299E+01 -1.95064000E+01  7.81687384E+00
  8    8    6      Br   35  --   2.63435924E+02  3.44384679E+01  2.60003947E+01  7.81307546E+00
  9    9    7      Br   35  --   2.41179907E+02  4.39260170E+01  5.80703890E+00  7.82805712E+00
  10   10   8      Br   35  --   2.37222744E+02  4.55299588E+01 -1.91500828E+00  7.80026579E+00
  11   11   6      Br   35  --   2.63435924E+02  3.44384679E+01  2.60003946E+01  7.81307546E+00
  12   12   8      Br   35  --   2.37222744E+02  4.55299588E+01 -1.91500827E+00  7.80026579E+00
  13   13   5      Br   35  --   2.37287352E+02  3.50008299E+01 -1.95064000E+01  7.81687384E+00
  14   14   9      Br   35  --   2.58679954E+02  3.45311455E+01 -1.67769274E+02  7.83712748E+00
  15   15   10     Br   35  --   2.40972600E+02  3.46663900E+01  1.21346177E+00  7.80944659E+00
  16   16   7      Br   35  --   2.41179907E+02  4.39260170E+01  5.80703890E+00  7.82805712E+00
  17   17   11     Br   35  --   2.58897613E+02  3.48332329E+01 -6.33958106E+00  7.82969741E+00
  18   18   4      Br   35  --   2.39228032E+02  3.53489646E+01 -1.06405769E+02  7.78098854E+00
  19   19   3      Br   35  --   2.41004101E+02  3.44650262E+01 -1.15703297E+00  7.82486035E+00
  20   20   11     Br   35  --   2.58897613E+02  3.48332329E+01 -6.33958106E+00  7.82969741E+00
  21   21   9      Br   35  --   2.58679954E+02  3.45311455E+01 -1.67769274E+02  7.83712748E+00
  22   22   10     Br   35  --   2.40972600E+02  3.46663900E+01  1.21346164E+00  7.80944659E+00
  23   23   12     Ba   56  --   1.89598094E+02  5.18983865E+01 -4.18334447E+00  8.39993869E+00
  24   24   13     Ba   56  --   1.84726276E+02  1.07923378E+02 -2.05059374E+01  8.40352082E+00
  25   25   13     Ba   56  --   1.84726276E+02  1.07923378E+02 -2.05059374E+01  8.40352082E+00
  26   26   12     Ba   56  --   1.89598094E+02  5.18983865E+01 -4.18334447E+00  8.39993869E+00
  27   27   14     Ba   56  --   1.90474410E+02  7.00441559E+02  5.88740543E+02  8.38890102E+00
------------------------------------------------------------------------------------------------
  Sum                            5.53976520E+03  1.72649216E+03 -5.20685717E-10  1.84000001E+02
```

critic2 took 13.1 s, reading the grids included, with 16 threads (Intel(R) Xeon(R) Processor).

Then they were found with those settings in the hybrid HSE06.

```
       N       E                     dE             d eps       ncg     rms          rms(c)
DAV:   1    -0.120586754413E+03   -0.12059E+03   -0.46853E+00   304   0.760E+00    0.253E+00
DAV:   2    -0.120631691156E+03   -0.44937E-01   -0.33937E-01   368   0.240E+00    0.222E+00
DAV:   3    -0.120627206532E+03    0.44846E-02   -0.11978E-02   416   0.381E-01    0.169E+00
DAV:   4    -0.120625353903E+03    0.18526E-02   -0.53607E-03   384   0.177E-01    0.128E+00
DAV:   5    -0.120625192458E+03    0.16144E-03   -0.23093E-03   320   0.115E-01    0.961E-01
DAV:   6    -0.120625398653E+03   -0.20619E-03   -0.63696E-04   176   0.895E-02    0.721E-01
DAV:   7    -0.120625593743E+03   -0.19509E-03   -0.24831E-04   176   0.112E-01    0.541E-01
DAV:   8    -0.120625745191E+03   -0.15145E-03   -0.24983E-04   176   0.125E-01    0.406E-01
DAV:   9    -0.120625864043E+03   -0.11885E-03   -0.22754E-04   176   0.121E-01    0.304E-01
DAV:  10    -0.120625955317E+03   -0.91274E-04   -0.18297E-04   176   0.116E-01    0.229E-01
DAV:  11    -0.120626021639E+03   -0.66322E-04   -0.13896E-04   176   0.101E-01    0.172E-01
DAV:  12    -0.120626069652E+03   -0.48013E-04   -0.99518E-05   176   0.895E-02    0.129E-01
DAV:  13    -0.120626104264E+03   -0.34611E-04   -0.69374E-05   176   0.747E-02    0.967E-02
DAV:  14    -0.120626128860E+03   -0.24596E-04   -0.47223E-05   176   0.634E-02
   1 F= -.12062613E+03 E0= -.12062613E+03  d E =-.570628E-19
```

```
* Integrated atomic properties
# Integrable properties 1 to 4
# Id   cp   ncp   Name  Z   mult     Volume            Pop             Lap          electrons
  1    1    1      Mg   12  --   4.12733588E+01  1.01625900E+01  7.54848319E-01  3.45038377E-01
  2    2    2      Mg   12  --   4.17794464E+01  1.03285099E+01 -4.85870626E-01  3.42690027E-01
  3    3    2      Mg   12  --   4.17794694E+01  1.03285108E+01 -4.85854627E-01  3.42690827E-01
  4    4    1      Mg   12  --   4.12733444E+01  1.01625899E+01  7.54885345E-01  3.45037950E-01
  5    5    3      Br   35  --   2.40999457E+02  3.44620075E+01 -8.56153192E-01  7.82193295E+00
  6    6    4      Br   35  --   2.39473022E+02  3.53507577E+01 -1.00849303E+02  7.78278992E+00
  7    7    5      Br   35  --   2.37437268E+02  3.50005155E+01 -1.91403093E+01  7.81632182E+00
  8    8    6      Br   35  --   2.63678394E+02  3.44376918E+01  2.56229318E+01  7.81269895E+00
  9    9    7      Br   35  --   2.41171304E+02  4.39217658E+01  5.43167225E+00  7.82410210E+00
  10   10   8      Br   35  --   2.37321577E+02  4.55284971E+01 -2.93620461E+00  7.79898670E+00
  11   11   6      Br   35  --   2.63678408E+02  3.44376924E+01  2.56230129E+01  7.81269826E+00
  12   12   8      Br   35  --   2.37321531E+02  4.55284969E+01 -2.93632591E+00  7.79898562E+00
  13   13   5      Br   35  --   2.37437203E+02  3.50005133E+01 -1.91401234E+01  7.81632057E+00
  14   14   9      Br   35  --   2.58721699E+02  3.45277050E+01 -1.75774445E+02  7.83391054E+00
  15   15   10     Br   35  --   2.41111527E+02  3.46660237E+01  2.77432573E+00  7.80904677E+00
  16   16   7      Br   35  --   2.41171385E+02  4.39217656E+01  5.43162009E+00  7.82410317E+00
  17   17   11     Br   35  --   2.58915019E+02  3.48297867E+01 -6.16694658E+00  7.82662520E+00
  18   18   4      Br   35  --   2.39473074E+02  3.53507597E+01 -1.00848398E+02  7.78278996E+00
  19   19   3      Br   35  --   2.40999503E+02  3.44620077E+01 -8.57581760E-01  7.82193323E+00
  20   20   11     Br   35  --   2.58915011E+02  3.48297863E+01 -6.16686328E+00  7.82662492E+00
  21   21   9      Br   35  --   2.58721740E+02  3.45277052E+01 -1.75774171E+02  7.83391061E+00
  22   22   10     Br   35  --   2.41111538E+02  3.46660232E+01  2.77398332E+00  7.80904704E+00
  23   23   12     Ba   56  --   1.88955550E+02  5.18928825E+01 -4.14855568E+00  8.39458758E+00
  24   24   13     Ba   56  --   1.84126354E+02  1.07918747E+02 -1.90700894E+01  8.39943212E+00
  25   25   13     Ba   56  --   1.84126402E+02  1.07918747E+02 -1.90699980E+01  8.39943381E+00
  26   26   12     Ba   56  --   1.88955554E+02  5.18928824E+01 -4.14859241E+00  8.39458831E+00
  27   27   14     Ba   56  --   1.89837062E+02  7.00427325E+02  5.89688507E+02  8.38367383E+00
------------------------------------------------------------------------------------------------
  Sum                            5.53976520E+03  1.72648229E+03 -1.96689598E-09  1.84000001E+02
```

The error bar is the root of the sum of the squares of the two changes in each element's mean. It covers the settings and the choice between these two functionals, and not the choice of how to divide space.

| Element | First run (e) | Lighter settings (e) | HSE06 (e) | ± |
| --- | --- | --- | --- | --- |
| Ba | +1.593 | +1.601 | +1.606 | 0.010 |
| Mg | +1.668 | +1.669 | +1.656 | 0.013 |
| Br | -0.813 | -0.816 | -0.814 | 0.003 |

Hirshfeld's rule divides space otherwise. It shares the density at each point among the atoms in proportion to their free, neutral densities, and usually gives smaller charges. Here it was applied to the smooth valence density of the first run.

```
* Integrated atomic properties
# Integrable properties 1 to 4
# Id   cp   ncp   Name  Z   mult     Volume            Pop             Lap          electrons
  1    1    1      Mg   12  --   1.36703709E+02  1.16314653E+01  2.28491665E+00  1.73385147E+00
  2    2    2      Mg   12  --   1.39597283E+02  1.16771043E+01  2.25908753E+00  1.72248681E+00
  3    3    2      Mg   12  --   1.39597283E+02  1.16771043E+01  2.25908753E+00  1.72248681E+00
  4    4    1      Mg   12  --   1.36703709E+02  1.16314653E+01  2.28491665E+00  1.73385147E+00
  5    5    3      Br   35  --   1.85324389E+02  3.36996338E+01 -1.38702817E+00  7.13340510E+00
  6    6    4      Br   35  --   1.83381153E+02  3.39183470E+01 -1.38940978E+00  7.17884411E+00
  7    7    5      Br   35  --   1.79844484E+02  3.36635194E+01 -1.40792599E+00  7.14112095E+00
  8    8    6      Br   35  --   1.93597821E+02  3.84706744E+01 -1.41609403E+00  7.15055829E+00
  9    9    7      Br   35  --   1.83822856E+02  3.42344742E+01 -1.36400347E+00  7.11376134E+00
  10   10   8      Br   35  --   1.81769828E+02  3.49122265E+01 -1.37914803E+00  7.13912538E+00
  11   11   6      Br   35  --   1.93597821E+02  3.84706744E+01 -1.41609403E+00  7.15055829E+00
  12   12   8      Br   35  --   1.81769828E+02  3.49122265E+01 -1.37914803E+00  7.13912538E+00
  13   13   5      Br   35  --   1.79844484E+02  3.36635194E+01 -1.40792599E+00  7.14112095E+00
  14   14   9      Br   35  --   1.92852164E+02  4.16419585E+01 -1.37359764E+00  7.12481337E+00
  15   15   10     Br   35  --   1.83062207E+02  3.39326487E+01 -1.36676929E+00  7.16053122E+00
  16   16   7      Br   35  --   1.83822856E+02  3.42344742E+01 -1.36400347E+00  7.11376134E+00
  17   17   11     Br   35  --   1.92149253E+02  3.38569260E+01 -1.36368607E+00  7.11915115E+00
  18   18   4      Br   35  --   1.83381153E+02  3.39183470E+01 -1.38940978E+00  7.17884411E+00
  19   19   3      Br   35  --   1.85324389E+02  3.36996338E+01 -1.38702817E+00  7.13340510E+00
  20   20   11     Br   35  --   1.92149253E+02  3.38569260E+01 -1.36368607E+00  7.11915115E+00
  21   21   9      Br   35  --   1.92852164E+02  4.16419585E+01 -1.37359764E+00  7.12481337E+00
  22   22   10     Br   35  --   1.83062207E+02  3.39326487E+01 -1.36676929E+00  7.16053122E+00
  23   23   12     Ba   56  --   3.28940428E+02  5.50946562E+01  3.15480337E+00  9.70919415E+00
  24   24   13     Ba   56  --   3.27383481E+02  5.41660104E+01  3.17821215E+00  9.72099194E+00
  25   25   13     Ba   56  --   3.27383481E+02  5.41660104E+01  3.17821215E+00  9.72099194E+00
  26   26   12     Ba   56  --   3.28940428E+02  5.50946562E+01  3.15480337E+00  9.70919415E+00
  27   27   14     Ba   56  --   3.22907089E+02  4.26507940E+02  3.14128551E+00  9.70432922E+00
------------------------------------------------------------------------------------------------
  Sum                            5.53976520E+03  1.32830723E+03 -1.13300929E-08  1.84000000E+02
```

critic2 took 28.4 s, reading the grids included, with 16 threads (AMD EPYC).

| Element | Valence | Mean N | Hirshfeld charge (e) | Bader charge (e) |
| --- | --- | --- | --- | --- |
| Ba | 10 | 9.713 | +0.287 | +1.593 |
| Mg | 2 | 1.728 | +0.272 | +1.668 |
| Br | 7 | 7.140 | -0.140 | -0.813 |

The nominal charges are oxidation states that were assumed with the composition, and not calculated, so they need not be this structure's. Against them the mean Bader charges are Ba +1.59 for +2 (80%), Mg +1.67 for +2 (83%) and Br -0.81 for -1 (81%).

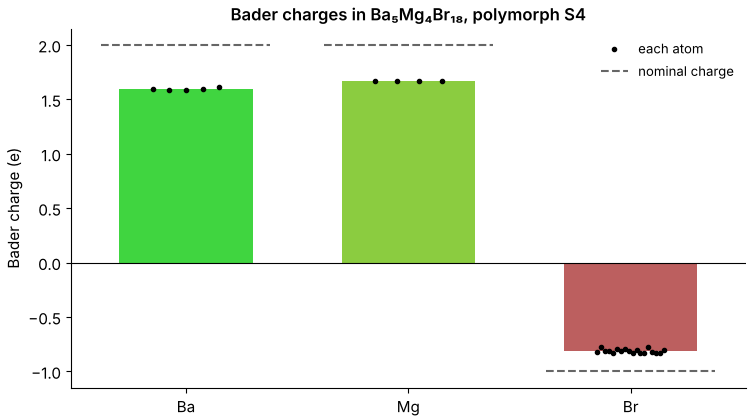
The Bader charge of each atom (dots) and each element's mean (bars), with the assumed nominal charges (dashed).

Neighbours are pairs with no third atom in the sphere that they span, and within 1.2 times either atom's nearest distance, with each distance scaled by the two covalent radii. A contact with under a fifth of the density of the densest one between the same elements is left out, as is one whose line dips twice. Along each pair's straight line the density of all electrons was interpolated, and its least value found. That lies close to the bond critical point of an unbent bond. It is low where closed shells touch, and higher where electrons are shared. Its place divides the distance into two radii.

| Pair | Distance (Å) | In the cell | Least density (e/Å³) | First radius (Å) | Second radius (Å) |
| --- | --- | --- | --- | --- | --- |
| Mg2–Br6 | 2.596 | 2 | 0.185 | 0.96 | 1.64 |
| Mg1–Br5 | 2.597 | 2 | 0.185 | 0.96 | 1.64 |
| Mg1–Br9 | 2.612 | 2 | 0.174 | 0.97 | 1.65 |
| Mg2–Br7 | 2.617 | 2 | 0.175 | 0.97 | 1.65 |
| Mg2–Br3 | 2.639 | 2 | 0.169 | 0.98 | 1.66 |
| Mg1–Br7 | 2.692 | 2 | 0.152 | 1.00 | 1.70 |
| Mg1–Br1 | 2.694 | 2 | 0.143 | 1.00 | 1.70 |
| Mg1–Br8 | 2.695 | 2 | 0.150 | 1.00 | 1.70 |
| Mg1–Br5 | 2.699 | 2 | 0.147 | 1.00 | 1.70 |
| Mg2–Br9 | 2.707 | 2 | 0.145 | 1.00 | 1.71 |
| Mg2–Br4 | 2.716 | 2 | 0.141 | 1.00 | 1.71 |
| Mg2–Br1 | 2.785 | 2 | 0.116 | 1.03 | 1.75 |
| Ba2–Br2 | 3.199 | 2 | 0.158 | 1.57 | 1.63 |
| Ba2–Br9 | 3.240 | 2 | 0.138 | 1.59 | 1.65 |
| Ba1–Br8 | 3.247 | 2 | 0.144 | 1.59 | 1.66 |
| Ba2–Br1 | 3.298 | 2 | 0.130 | 1.62 | 1.68 |
| Ba2–Br6 | 3.304 | 2 | 0.128 | 1.62 | 1.69 |
| Ba2–Br2 | 3.304 | 2 | 0.128 | 1.62 | 1.69 |
| Ba1–Br2 | 3.313 | 2 | 0.126 | 1.62 | 1.69 |
| Ba1–Br6 | 3.330 | 2 | 0.120 | 1.63 | 1.70 |
| Ba2–Br4 | 3.377 | 2 | 0.107 | 1.65 | 1.72 |
| Ba1–Br4 | 3.380 | 2 | 0.111 | 1.66 | 1.72 |
| Ba3–Br3 | 3.384 | 2 | 0.110 | 1.66 | 1.73 |
| Ba1–Br3 | 3.398 | 2 | 0.107 | 1.67 | 1.73 |
| Ba3–Br8 | 3.407 | 2 | 0.106 | 1.67 | 1.74 |
| Ba3–Br2 | 3.421 | 2 | 0.101 | 1.68 | 1.74 |
| Ba3–Br1 | 3.426 | 2 | 0.101 | 1.68 | 1.75 |
| Ba1–Br5 | 3.428 | 2 | 0.099 | 1.68 | 1.75 |
| Ba1–Br4 | 3.459 | 2 | 0.094 | 1.69 | 1.76 |
| Ba2–Br6 | 3.508 | 2 | 0.084 | 1.72 | 1.79 |
| Ba1–Br7 | 3.569 | 2 | 0.070 | 1.75 | 1.82 |
| Ba2–Br5 | 3.643 | 2 | 0.062 | 1.79 | 1.86 |
| Ba2–Br3 | 3.726 | 2 | 0.052 | 1.83 | 1.90 |
| Ba1–Br8 | 3.812 | 2 | 0.045 | 1.83 | 1.98 |

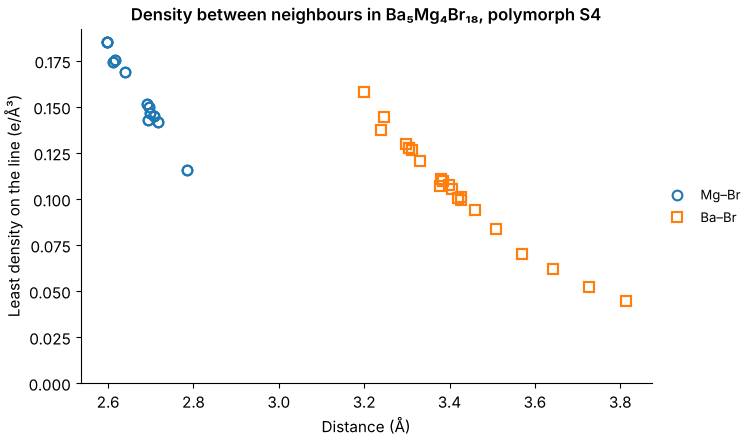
The least electron density on the straight line between each pair of neighbours, against their distance.

This is the density in e/Å³ along the densest contact of each pair of elements, against the share of the way from the first atom to the second.

| Share | Mg–Br, 2.60 Å | Ba–Br, 3.20 Å |
| --- | --- | --- |
| 0.15 | 8.3 | 12.7 |
| 0.20 | 2.54 | 3.42 |
| 0.25 | 0.806 | 1.69 |
| 0.30 | 0.314 | 0.959 |
| 0.35 | 0.194 | 0.518 |
| 0.40 | 0.194 | 0.283 |
| 0.45 | 0.242 | 0.18 |
| 0.50 | 0.326 | 0.159 |
| 0.55 | 0.452 | 0.197 |
| 0.60 | 0.641 | 0.291 |
| 0.65 | 0.908 | 0.462 |
| 0.70 | 1.28 | 0.747 |
| 0.75 | 1.93 | 1.18 |
| 0.80 | 4.31 | 2 |
| 0.85 | 17.6 | 6.28 |

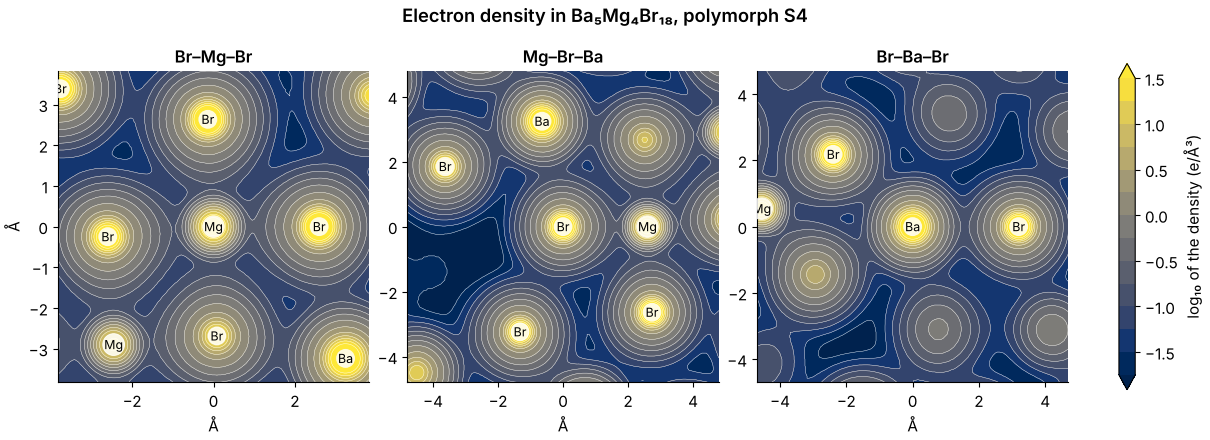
The density of all electrons in planes through Br–Mg–Br, Mg–Br–Ba and Br–Ba–Br, with contours a quarter of a decade apart. Atoms within 0.35 Å of a plane are labelled.

The electron localisation function, ELF, is near 1 where electrons pair, 0.5 in a uniform gas, and near 0 between closed shells. It was found from the smooth valence orbitals on a grid of 54×60×60 points, so it is only qualitative near a nucleus, and means nothing inside the cores. These are its values along the same lines.

| Share | Mg–Br | Ba–Br |
| --- | --- | --- |
| 0.25 | 0.22 | 0.90 |
| 0.30 | 0.44 | 0.87 |
| 0.35 | 0.63 | 0.75 |
| 0.40 | 0.74 | 0.40 |
| 0.45 | 0.81 | 0.13 |
| 0.50 | 0.84 | 0.13 |
| 0.55 | 0.86 | 0.35 |
| 0.60 | 0.88 | 0.69 |
| 0.65 | 0.88 | 0.83 |
| 0.70 | 0.88 | 0.88 |
| 0.75 | 0.85 | 0.88 |

| Pair | Mean ELF where the density is least |
| --- | --- |
| Mg–Br | 0.61 |
| Ba–Br | 0.07 |

Only the outer shell of Mg counts in this ELF, which raises it beside that element even where a bond is ionic. A high value there doesn't show covalent bonding.

Its maxima above 0.6 that lie over 0.45 Å from every nucleus mark bonding pairs, lone pairs, or the closed outer shell of an anion or a cation. One this close to a heavy atom can lie inside its core. In a void with almost no density the function is unreliable. Those over 0.5 Å beyond the nearest atom's covalent radius aren't listed. This is the highest beside each site.

| Nearest site | ELF | Fractional position | Distance (Å) | Next nearest | Its distance (Å) |
| --- | --- | --- | --- | --- | --- |
| Ba1 | 0.92 | 0.093 0.350 0.383 | 0.85 | Br4 | 2.97 |
| Ba2 | 0.91 | 0.204 0.483 0.833 | 0.83 | Br2 | 2.89 |
| Ba3 | 0.91 | 0.074 0.050 0.950 | 0.83 | Br3 | 2.98 |
| Br5 | 0.90 | 0.444 0.733 0.583 | 0.87 | Br4 | 2.82 |
| Br9 | 0.90 | 0.630 0.800 0.100 | 0.86 | Mg2 | 2.96 |
| Br7 | 0.90 | 0.741 0.967 0.800 | 0.83 | Mg2 | 2.98 |
| Br6 | 0.90 | 0.352 0.483 0.083 | 0.86 | Ba2 | 2.65 |
| Br8 | 0.90 | 0.148 0.900 0.650 | 0.82 | Mg1 | 3.00 |
| Br3 | 0.90 | 0.963 0.700 0.317 | 0.86 | Ba1 | 2.57 |
| Br4 | 0.90 | 0.185 0.500 0.500 | 0.87 | Ba1 | 2.61 |
| Br1 | 0.89 | 0.296 0.767 0.917 | 0.87 | Ba2 | 2.47 |
| Br2 | 0.89 | 0.963 0.767 0.917 | 0.83 | Ba3 | 2.59 |

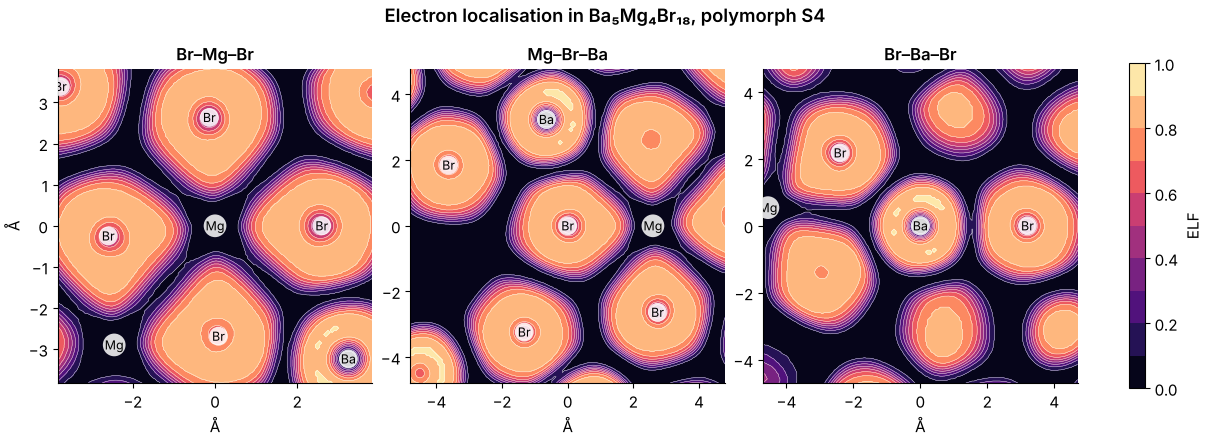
The electron localisation function of the valence electrons in planes through Br–Mg–Br, Mg–Br–Ba and Br–Ba–Br. Atoms within 0.35 Å of a plane are labelled, and values inside their cores mean nothing. Any specks or ragged edges where the density is low are numerical noise.

VASP averages an electron's electrostatic energy in the smooth density over a small sphere round each nucleus. Between atoms of one element, a lower energy tends to bind the core electrons more tightly. It isn't a core level, which also feels exchange and correlation, and the true shape of the atom's own shells inside its sphere. So calculated core levels can split by more or less. These are VASP's values in eV, with the atoms in order of atomic number.

```
 average (electrostatic) potential at core
       1 -42.7453       2 -42.7632       3 -42.7632       4 -42.7453       5 -67.6769
       6 -67.3363       7 -67.4195       8 -67.5769       9 -67.7377      10 -67.5533
      11 -67.5769      12 -67.5533      13 -67.4195      14 -67.5888      15 -67.3921
      16 -67.7377      17 -67.7491      18 -67.3363      19 -67.6769      20 -67.7491
      21 -67.5888      22 -67.3921      23 -90.5004      24 -90.3763      25 -90.3763
      26 -90.5004      27 -90.6017
```

| Site | Energy at the core (eV) | Below the element's mean (eV) | Madelung potential of the Bader charges (V) | Of the nominal charges (V) |
| --- | --- | --- | --- | --- |
| Ba1 | -90.500 | +0.03 | -11.02 | -13.76 |
| Ba2 | -90.376 | -0.09 | -11.42 | -14.36 |
| Ba3 | -90.602 | +0.13 | -11.12 | -13.83 |
| Mg1 | -42.745 | -0.01 | -13.21 | -15.92 |
| Mg2 | -42.763 | +0.01 | -13.51 | -16.32 |
| Br1 | -67.677 | +0.12 | +7.24 | +8.73 |
| Br2 | -67.336 | -0.22 | +5.49 | +7.06 |
| Br3 | -67.419 | -0.14 | +6.59 | +8.08 |
| Br4 | -67.577 | +0.02 | +6.67 | +8.24 |
| Br5 | -67.738 | +0.18 | +7.60 | +9.18 |
| Br6 | -67.553 | -0.01 | +6.30 | +7.83 |
| Br7 | -67.589 | +0.03 | +7.24 | +8.65 |
| Br8 | -67.392 | -0.17 | +6.62 | +8.19 |
| Br9 | -67.749 | +0.19 | +7.23 | +8.69 |

The Madelung potentials are Ewald sums over point charges at the other nuclei. A higher one binds electrons more tightly, but it leaves out the atom's own charge and the shapes of its neighbours, so it need not follow small shifts. Their energy, E = ½ Σ qV, is -5.14 eV per atom with the Bader charges and -7.75 with the nominal ones.

## Thermal expansion and heat capacity of polymorph S4

The phonons here are calculated in the learned interatomic potential that was used for the structure search.

A harmonic crystal doesn't expand. A real one does because its frequencies change with strain, so that straining it can lower the phonons' free energy at the cost of some elastic energy. Two routes are taken. The first expands to first order about the static structure, which gives every direction. The second finds the least of the free energy over several volumes, which also gives the bulk modulus against temperature, but it keeps the static shape of the cell at each volume. Neither includes the change of frequency that the phonons' own amplitudes bring.

### Polymorph S4

The structure (P-1, 27 atoms) was taken from DFT and relaxed again in the learned potential, since phonons need a structure at rest in the forces that are used. Its volume went from 30.404 to 29.980 Å³ per atom, a change of −1.4%, and the furthest that an atom moved within the cell was 0.035 Å. The conventional cell is then a = 9.015, b = 9.548 and c = 9.876 Å, with α = 77.8°, β = 77.1° and γ = 89.2°.

The force constants come from moving each of the 27 atoms of the primitive cell by ±0.02 Å along three axes, in a supercell of 1431 atoms whose shortest repeat is 37.3 Å. On a mesh of 8×8×8 wave vectors, which avoids Γ, the frequencies reach 9.50 THz and average 3.39 THz. The lowest is 0.14 THz, so none is imaginary.

The mesh's modes are spread as follows, per atom of the crystal. Each mode is divided among the elements by their shares of its kinetic energy.

| Frequency (THz) | All | Mg | Br | Ba |
| --- | --- | --- | --- | --- |
| 0.00 to 0.32 | 0.0019 | 0.0001 | 0.0012 | 0.0006 |
| 0.32 to 0.63 | 0.0275 | 0.0008 | 0.0140 | 0.0127 |
| 0.63 to 0.95 | 0.0858 | 0.0020 | 0.0431 | 0.0407 |
| 0.95 to 1.27 | 0.1348 | 0.0037 | 0.0798 | 0.0514 |
| 1.27 to 1.58 | 0.1848 | 0.0042 | 0.1029 | 0.0777 |
| 1.58 to 1.90 | 0.2078 | 0.0047 | 0.1261 | 0.0770 |
| 1.90 to 2.22 | 0.2083 | 0.0049 | 0.1412 | 0.0621 |
| 2.22 to 2.53 | 0.2561 | 0.0066 | 0.1952 | 0.0543 |
| 2.53 to 2.85 | 0.2399 | 0.0056 | 0.1972 | 0.0370 |
| 2.85 to 3.17 | 0.2665 | 0.0075 | 0.2193 | 0.0397 |
| 3.17 to 3.49 | 0.2594 | 0.0076 | 0.2202 | 0.0316 |
| 3.49 to 3.80 | 0.2127 | 0.0061 | 0.1799 | 0.0267 |
| 3.80 to 4.12 | 0.1816 | 0.0051 | 0.1578 | 0.0186 |
| 4.12 to 4.44 | 0.1460 | 0.0031 | 0.1296 | 0.0132 |
| 4.44 to 4.75 | 0.1128 | 0.0054 | 0.1032 | 0.0042 |
| 4.75 to 5.07 | 0.0298 | 0.0018 | 0.0259 | 0.0021 |
| 5.07 to 5.39 | 0.0375 | 0.0242 | 0.0125 | 0.0008 |
| 5.39 to 5.70 | 0.0307 | 0.0219 | 0.0077 | 0.0011 |
| 5.70 to 6.02 | 0.0059 | 0.0047 | 0.0010 | 0.0002 |
| 6.02 to 6.34 | 0.0366 | 0.0313 | 0.0051 | 0.0003 |
| 6.34 to 6.65 | 0.0586 | 0.0510 | 0.0068 | 0.0008 |
| 6.65 to 6.97 | 0.0602 | 0.0520 | 0.0073 | 0.0009 |
| 6.97 to 7.29 | 0.0446 | 0.0387 | 0.0052 | 0.0007 |
| 7.29 to 7.60 | 0.0194 | 0.0165 | 0.0025 | 0.0004 |
| 7.60 to 7.92 | 0.0029 | 0.0024 | 0.0004 | 0.0001 |
| 8.24 to 8.55 | 0.0187 | 0.0167 | 0.0019 | 0.0001 |
| 8.55 to 8.87 | 0.0884 | 0.0793 | 0.0087 | 0.0004 |
| 8.87 to 9.19 | 0.0337 | 0.0299 | 0.0036 | 0.0002 |
| 9.19 to 9.50 | 0.0074 | 0.0064 | 0.0009 | 0.0001 |

#### Heat capacity and entropy

With x = hν/kT, a mode adds k·x²eˣ/(eˣ − 1)² to the heat capacity, k[x/(eˣ − 1) − ln(1 − e⁻ˣ)] to the entropy, and hν/2 + kT ln(1 − e⁻ˣ) to the free energy. These are averaged over the mesh, and given per atom. The mean square frequency is 15.24 THz², which corresponds to a Debye temperature of (h/k)·√(5⟨ν²⟩/3) = 242 K.

| T (K) | Free energy (meV) | Energy (meV) | Entropy (k) | Cv (k) | Cv (J/(g K)) |
| --- | --- | --- | --- | --- | --- |
| 0 | 21.06 | 21.06 | 0.0000 | 0.0000 | 0.0000 |
| 30 | 20.73 | 21.79 | 0.4116 | 0.8162 | 0.0825 |
| 40 | 20.25 | 22.67 | 0.7012 | 1.2053 | 0.1218 |
| 50 | 19.52 | 23.85 | 1.0059 | 1.5262 | 0.1542 |
| 75 | 16.55 | 27.78 | 1.7373 | 2.0652 | 0.2086 |
| 100 | 12.10 | 32.58 | 2.3772 | 2.3705 | 0.2395 |
| 125 | 6.37 | 37.90 | 2.9275 | 2.5538 | 0.2580 |
| 150 | −0.46 | 43.54 | 3.4041 | 2.6701 | 0.2698 |
| 200 | −16.90 | 55.36 | 4.1925 | 2.8013 | 0.2830 |
| 250 | −36.37 | 67.59 | 4.8256 | 2.8684 | 0.2898 |
| 300 | −58.33 | 80.04 | 5.3522 | 2.9069 | 0.2937 |
| 350 | −82.38 | 92.62 | 5.8023 | 2.9308 | 0.2961 |
| 400 | −108.25 | 105.28 | 6.1947 | 2.9466 | 0.2977 |
| 450 | −135.70 | 118.00 | 6.5424 | 2.9576 | 0.2988 |
| 500 | −164.57 | 130.76 | 6.8545 | 2.9655 | 0.2996 |
| 600 | −226.04 | 156.37 | 7.3962 | 2.9759 | 0.3006 |
| 700 | −291.81 | 182.04 | 7.8554 | 2.9822 | 0.3013 |
| 800 | −361.26 | 207.76 | 8.2539 | 2.9864 | 0.3017 |
| 900 | −433.93 | 233.51 | 8.6058 | 2.9892 | 0.3020 |
| 1000 | −509.47 | 259.28 | 8.9209 | 2.9913 | 0.3022 |

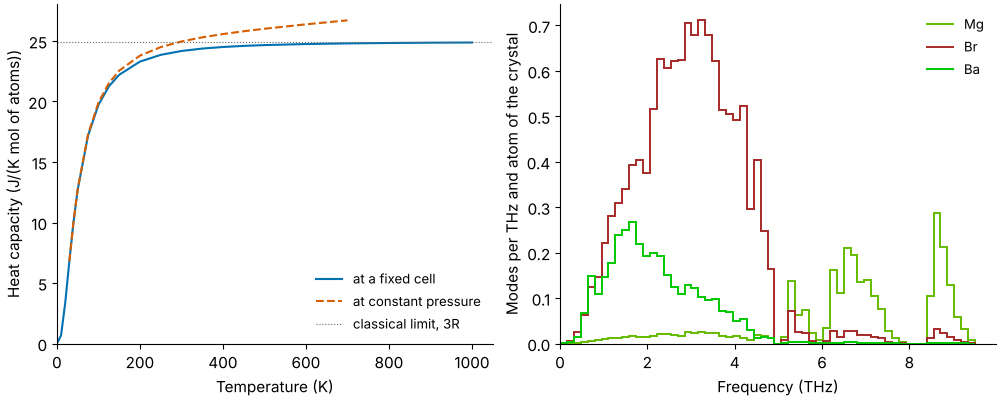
The lattice's heat capacity in S4 (left), and the density of the phonons from which it comes, divided among the elements by their shares of each mode's kinetic energy (right). The curve at constant pressure ends before the strain from warming passes 1.7% in the mean or 3% in one direction.

#### Stiffness

The cell was strained by ±0.6% in each of the six Voigt directions, with shears as engineering strains, and its atoms were relaxed each time. x, y and z are the Cartesian axes in which the conventional cell's unit vectors are a = (1.000, 0.000, 0.000), b = (0.014, 1.000, 0.000), c = (0.223, 0.208, 0.952). Stresses are in GPa, and positive in tension.

| Strain | xx | yy | zz | yz | xz | xy | Energy (meV/atom) | Largest shift (Å) |
| --- | --- | --- | --- | --- | --- | --- | --- | --- |
| +xx | 0.242 | 0.109 | 0.110 | −0.002 | −0.006 | −0.035 | 0.140 | 0.016 |
| −xx | −0.261 | −0.114 | −0.113 | 0.000 | 0.005 | 0.033 | 0.147 | 0.015 |
| +yy | 0.109 | 0.222 | 0.125 | −0.009 | 0.008 | 0.006 | 0.126 | 0.016 |
| −yy | −0.114 | −0.234 | −0.129 | 0.007 | −0.008 | −0.007 | 0.133 | 0.016 |
| +zz | 0.109 | 0.125 | 0.336 | −0.005 | 0.002 | 0.006 | 0.191 | 0.013 |
| −zz | −0.114 | −0.129 | −0.357 | 0.007 | −0.003 | −0.006 | 0.198 | 0.012 |
| +yz | −0.001 | −0.010 | −0.006 | 0.077 | −0.004 | −0.013 | 0.046 | 0.015 |
| −yz | 0.000 | 0.007 | 0.005 | −0.075 | 0.005 | 0.013 | 0.045 | 0.015 |
| +xz | −0.005 | 0.008 | 0.002 | −0.004 | 0.067 | 0.003 | 0.041 | 0.009 |
| −xz | 0.006 | −0.009 | −0.004 | 0.005 | −0.067 | −0.003 | 0.041 | 0.009 |
| +xy | −0.036 | 0.006 | 0.006 | −0.014 | 0.002 | 0.071 | 0.043 | 0.013 |
| −xy | 0.033 | −0.007 | −0.006 | 0.013 | −0.003 | −0.072 | 0.043 | 0.013 |

Each column of the stiffness is the difference between two such stresses over 0.012. So C₁₁ = (0.242 − (−0.261))/0.012 = 41.9 GPa. Making the matrix symmetric and giving it the relaxed structure's symmetry changes no entry by more than 0.1 GPa.

| C (GPa) | xx | yy | zz | yz | xz | xy |
| --- | --- | --- | --- | --- | --- | --- |
| xx | 41.9 | 18.6 | 18.6 | −0.1 | −0.9 | −5.7 |
| yy | 18.6 | 38.0 | 21.2 | −1.4 | 1.4 | 1.1 |
| zz | 18.6 | 21.2 | 57.7 | −1.0 | 0.5 | 1.0 |
| yz | −0.1 | −1.4 | −1.0 | 12.7 | −0.8 | −2.2 |
| xz | −0.9 | 1.4 | 0.5 | −0.8 | 11.2 | 0.4 |
| xy | −5.7 | 1.1 | 1.0 | −2.2 | 0.4 | 11.9 |

Its least eigenvalue is 8.8 GPa, so it resists every strain. Its inverse is the compliance S, and one over the sum of S's upper left nine entries is the static bulk modulus under even pressure, 27.1 GPa.

#### Grüneisen parameters

The force constants were calculated again in each of the twelve strained cells. A mode with eigenvector e and angular frequency ω then has γᵢ = −⟨e|∂D/∂εᵢ|e⟩/(2ω²) = −∂ln ω/∂εᵢ, where D is the dynamical matrix, and its volume parameter is the mean of γ along x, y and z. The optical modes at Γ are these. Modes within 0.005 THz share their mean. No separate long-range electric term is added to the phonons, so the splitting of longitudinal from transverse optical modes is missing at Γ and rough near it.

| Mode | THz | Mostly | γ xx | γ yy | γ zz | γ volume |
| --- | --- | --- | --- | --- | --- | --- |
| 4 | 0.72 | Ba 72% | 4.65 | 3.81 | −0.49 | 2.66 |
| 5 | 0.97 | Br 67% | 1.29 | 0.39 | 0.22 | 0.64 |
| 6 | 1.08 | Ba 51% | 2.78 | 4.24 | 0.96 | 2.66 |
| 7 | 1.19 | Ba 57% | 3.58 | 5.02 | 2.00 | 3.53 |
| 8 | 1.33 | Br 52% | 2.00 | 2.49 | 1.08 | 1.86 |
| 9 | 1.36 | Br 64% | 1.17 | 0.78 | 0.28 | 0.74 |
| 10 | 1.42 | Br 59% | 1.58 | 0.93 | 1.73 | 1.41 |
| 11 | 1.50 | Br 62% | 2.04 | 1.61 | 1.34 | 1.66 |
| 12 | 1.51 | Br 78% | 2.04 | 1.61 | 1.34 | 1.66 |
| 13 | 1.57 | Br 54% | 0.90 | 1.00 | 1.41 | 1.10 |
| 14 | 1.64 | Ba 57% | 1.30 | −0.20 | 4.17 | 1.76 |
| 15 | 1.73 | Br 55% | 2.04 | 2.10 | 2.73 | 2.29 |
| 16 | 1.79 | Br 62% | 0.33 | 0.40 | 1.82 | 0.85 |
| 17 | 1.90 | Br 80% | 0.97 | 1.56 | 0.96 | 1.17 |
| 18 | 1.92 | Br 63% | 1.21 | 0.72 | 1.95 | 1.30 |
| 19 | 2.02 | Ba 56% | 1.47 | 1.49 | 2.58 | 1.85 |
| 20 | 2.04 | Br 65% | 1.16 | 0.57 | 4.07 | 1.94 |
| 21 | 2.09 | Br 87% | 0.95 | 2.59 | 1.48 | 1.67 |
| 22 | 2.20 | Br 81% | 1.47 | 1.29 | 1.52 | 1.43 |
| 23 | 2.22 | Br 82% | 1.89 | 1.61 | 1.27 | 1.59 |
| 24 | 2.24 | Br 66% | 2.23 | 1.93 | 1.92 | 2.03 |
| 25 | 2.29 | Br 80% | 2.06 | 1.39 | 2.16 | 1.87 |
| 26 | 2.33 | Br 75% | 2.36 | 0.68 | 1.96 | 1.67 |
| 27 | 2.37 | Br 75% | 1.81 | 1.78 | 2.22 | 1.94 |
| 28 | 2.48 | Br 83% | 1.20 | 1.39 | 1.31 | 1.30 |
| 29 | 2.50 | Br 66% | 1.31 | 0.75 | 1.78 | 1.28 |
| 30 | 2.51 | Br 80% | 1.50 | 1.09 | 0.98 | 1.19 |
| 31 | 2.56 | Br 59% | 1.49 | 2.21 | 2.26 | 1.99 |
| 32 | 2.64 | Br 85% | 0.94 | 1.73 | 1.12 | 1.26 |
| 33 | 2.69 | Br 80% | 2.36 | 1.25 | 2.42 | 2.01 |
| 34 | 2.78 | Br 75% | 2.01 | 1.32 | 1.10 | 1.48 |
| 35 | 2.79 | Br 85% | 1.53 | 1.36 | 2.20 | 1.70 |
| 36 | 2.87 | Br 74% | 1.42 | 1.67 | 2.41 | 1.83 |
| 37 | 2.91 | Br 91% | 1.55 | 1.26 | 1.90 | 1.57 |
| 38 | 2.94 | Br 77% | 1.11 | 0.92 | 2.00 | 1.34 |
| 39 | 2.97 | Br 87% | 1.14 | 0.44 | 1.71 | 1.10 |
| 40 | 3.01 | Br 79% | 1.08 | 1.28 | 1.91 | 1.42 |
| 41 | 3.03 | Br 69% | 1.72 | 1.48 | 1.54 | 1.58 |
| 42 | 3.04 | Br 85% | 1.29 | 0.82 | 2.18 | 1.43 |
| 43 | 3.09 | Br 70% | 1.72 | 1.06 | 3.43 | 2.07 |
| 44 | 3.18 | Br 85% | 1.26 | 1.08 | 1.39 | 1.24 |
| 45 | 3.19 | Br 89% | 1.28 | 1.26 | 1.20 | 1.24 |
| 46 | 3.31 | Br 86% | 1.61 | 1.33 | 1.99 | 1.64 |
| 47 | 3.34 | Br 92% | 1.47 | 0.90 | 1.26 | 1.21 |
| 48 | 3.37 | Br 84% | 0.97 | 2.13 | 2.03 | 1.71 |
| 49 | 3.37 | Br 83% | 0.97 | 2.13 | 2.03 | 1.71 |
| 50 | 3.45 | Br 89% | 1.33 | 0.75 | 2.00 | 1.36 |
| 51 | 3.47 | Br 83% | 1.39 | 1.22 | 1.67 | 1.42 |
| 52 | 3.49 | Br 84% | 1.23 | 0.96 | 2.15 | 1.45 |
| 53 | 3.57 | Br 90% | 1.13 | 0.79 | 1.30 | 1.07 |
| 54 | 3.64 | Br 88% | 1.78 | 1.16 | 1.42 | 1.45 |
| 55 | 3.69 | Br 85% | 1.28 | 1.32 | 1.65 | 1.42 |
| 56 | 3.75 | Br 74% | 2.38 | 0.96 | 1.33 | 1.55 |
| 57 | 3.77 | Br 81% | 1.48 | 1.42 | 1.64 | 1.51 |
| 58 | 3.85 | Br 83% | 1.50 | 1.36 | 2.13 | 1.66 |
| 59 | 3.88 | Br 92% | 1.21 | 0.87 | 1.71 | 1.26 |
| 60 | 3.97 | Br 94% | 1.43 | 0.87 | 1.47 | 1.26 |
| 61 | 4.02 | Br 93% | 1.10 | 1.19 | 1.57 | 1.29 |
| 62 | 4.03 | Br 93% | 1.54 | 1.49 | 1.35 | 1.46 |
| 63 | 4.24 | Br 92% | 1.23 | 1.23 | 1.81 | 1.42 |
| 64 | 4.28 | Br 92% | 1.27 | 1.20 | 2.08 | 1.51 |
| 65 | 4.33 | Br 92% | 1.00 | 0.83 | 1.91 | 1.24 |
| 66 | 4.50 | Br 93% | 0.98 | 1.12 | 1.61 | 1.24 |
| 67 | 4.51 | Br 95% | 0.85 | 1.04 | 1.17 | 1.02 |
| 68 | 4.67 | Br 92% | 0.95 | 1.58 | 0.68 | 1.07 |
| 69 | 4.74 | Br 87% | 0.75 | 1.65 | 1.35 | 1.25 |
| 70 | 5.33 | Mg 67% | 0.87 | 1.67 | 6.61 | 3.05 |
| 71 | 5.36 | Mg 68% | 0.87 | 2.27 | 6.92 | 3.35 |
| 72 | 6.17 | Mg 87% | 2.47 | −0.91 | −0.66 | 0.30 |
| 73 | 6.29 | Mg 88% | 2.02 | −0.12 | 0.44 | 0.78 |
| 74 | 6.56 | Mg 87% | 1.06 | 0.59 | 2.02 | 1.23 |
| 75 | 6.58 | Mg 88% | 0.73 | 1.21 | 3.49 | 1.81 |
| 76 | 6.89 | Mg 89% | 1.77 | 0.21 | −0.04 | 0.64 |
| 77 | 6.98 | Mg 89% | 1.80 | 0.24 | −0.13 | 0.64 |
| 78 | 8.43 | Mg 90% | 0.53 | 0.92 | −0.31 | 0.38 |
| 79 | 8.54 | Mg 90% | 0.59 | 0.89 | −0.31 | 0.39 |
| 80 | 8.76 | Mg 90% | 0.47 | 1.72 | 0.43 | 0.87 |
| 81 | 8.79 | Mg 90% | 0.45 | 1.42 | 0.30 | 0.72 |

Over the whole mesh, with the branches numbered by frequency at each wave vector:

| Branch | Range (THz) | Mean γ | Its standard deviation | Heat capacity at 300 K (k) | Mostly |
| --- | --- | --- | --- | --- | --- |
| 1 | 0.14 to 0.80 | 2.69 | 0.90 | 0.999 | Ba 56% |
| 2 | 0.16 to 0.96 | 1.95 | 0.95 | 0.999 | Br 57% |
| 3 | 0.28 to 1.12 | 2.19 | 0.88 | 0.998 | Br 52% |
| 4 | 0.70 to 1.15 | 2.27 | 0.81 | 0.998 | Br 58% |
| 5 | 0.90 to 1.25 | 1.93 | 0.57 | 0.998 | Br 60% |
| 6 | 1.05 to 1.27 | 1.82 | 0.52 | 0.997 | Br 61% |
| 7 | 1.14 to 1.34 | 1.84 | 0.54 | 0.997 | Br 57% |
| 8 | 1.23 to 1.39 | 1.78 | 0.44 | 0.996 | Br 55% |
| 9 | 1.32 to 1.47 | 1.63 | 0.46 | 0.996 | Br 55% |
| 10 | 1.36 to 1.54 | 1.70 | 0.33 | 0.996 | Br 54% |
| 11 | 1.41 to 1.58 | 1.57 | 0.30 | 0.995 | Br 57% |
| 12 | 1.48 to 1.65 | 1.53 | 0.33 | 0.995 | Br 56% |
| 13 | 1.55 to 1.71 | 1.64 | 0.26 | 0.994 | Br 56% |
| 14 | 1.61 to 1.76 | 1.56 | 0.23 | 0.994 | Br 59% |
| 15 | 1.66 to 1.82 | 1.59 | 0.24 | 0.994 | Br 63% |
| 16 | 1.72 to 1.87 | 1.56 | 0.25 | 0.993 | Br 64% |
| 17 | 1.78 to 1.96 | 1.60 | 0.22 | 0.993 | Br 63% |
| 18 | 1.82 to 2.00 | 1.65 | 0.24 | 0.992 | Br 62% |
| 19 | 1.87 to 2.04 | 1.65 | 0.20 | 0.992 | Br 64% |
| 20 | 1.94 to 2.12 | 1.61 | 0.22 | 0.991 | Br 67% |
| 21 | 2.02 to 2.16 | 1.66 | 0.21 | 0.991 | Br 70% |
| 22 | 2.09 to 2.21 | 1.64 | 0.21 | 0.990 | Br 70% |
| 23 | 2.10 to 2.24 | 1.66 | 0.22 | 0.990 | Br 71% |
| 24 | 2.17 to 2.30 | 1.65 | 0.17 | 0.989 | Br 74% |
| 25 | 2.23 to 2.34 | 1.69 | 0.20 | 0.989 | Br 74% |
| 26 | 2.28 to 2.38 | 1.64 | 0.21 | 0.989 | Br 75% |
| 27 | 2.30 to 2.44 | 1.66 | 0.22 | 0.988 | Br 76% |
| 28 | 2.36 to 2.48 | 1.63 | 0.19 | 0.988 | Br 77% |
| 29 | 2.41 to 2.54 | 1.54 | 0.18 | 0.987 | Br 78% |
| 30 | 2.46 to 2.59 | 1.51 | 0.19 | 0.987 | Br 79% |
| 31 | 2.49 to 2.65 | 1.50 | 0.18 | 0.986 | Br 80% |
| 32 | 2.52 to 2.69 | 1.58 | 0.15 | 0.985 | Br 81% |
| 33 | 2.58 to 2.74 | 1.55 | 0.17 | 0.985 | Br 81% |
| 34 | 2.63 to 2.80 | 1.54 | 0.17 | 0.984 | Br 83% |
| 35 | 2.66 to 2.86 | 1.56 | 0.19 | 0.984 | Br 83% |
| 36 | 2.69 to 2.90 | 1.53 | 0.16 | 0.983 | Br 83% |
| 37 | 2.76 to 2.94 | 1.49 | 0.13 | 0.983 | Br 83% |
| 38 | 2.84 to 2.97 | 1.48 | 0.15 | 0.982 | Br 83% |
| 39 | 2.89 to 3.00 | 1.42 | 0.16 | 0.982 | Br 83% |
| 40 | 2.92 to 3.06 | 1.41 | 0.15 | 0.981 | Br 80% |
| 41 | 2.96 to 3.09 | 1.42 | 0.16 | 0.981 | Br 81% |
| 42 | 3.01 to 3.13 | 1.44 | 0.15 | 0.980 | Br 82% |
| 43 | 3.05 to 3.19 | 1.47 | 0.15 | 0.979 | Br 83% |
| 44 | 3.10 to 3.21 | 1.44 | 0.16 | 0.979 | Br 83% |
| 45 | 3.14 to 3.28 | 1.43 | 0.16 | 0.978 | Br 85% |
| 46 | 3.18 to 3.35 | 1.38 | 0.14 | 0.978 | Br 85% |
| 47 | 3.21 to 3.40 | 1.40 | 0.14 | 0.977 | Br 86% |
| 48 | 3.24 to 3.43 | 1.40 | 0.17 | 0.976 | Br 86% |
| 49 | 3.29 to 3.49 | 1.37 | 0.15 | 0.976 | Br 87% |
| 50 | 3.35 to 3.52 | 1.37 | 0.17 | 0.975 | Br 84% |
| 51 | 3.39 to 3.56 | 1.45 | 0.17 | 0.975 | Br 81% |
| 52 | 3.43 to 3.61 | 1.45 | 0.17 | 0.974 | Br 82% |
| 53 | 3.49 to 3.67 | 1.39 | 0.15 | 0.973 | Br 85% |
| 54 | 3.54 to 3.70 | 1.37 | 0.13 | 0.972 | Br 86% |
| 55 | 3.60 to 3.73 | 1.37 | 0.12 | 0.972 | Br 87% |
| 56 | 3.68 to 3.82 | 1.43 | 0.10 | 0.971 | Br 83% |
| 57 | 3.77 to 3.89 | 1.45 | 0.13 | 0.969 | Br 86% |
| 58 | 3.81 to 3.94 | 1.45 | 0.12 | 0.969 | Br 86% |
| 59 | 3.86 to 4.01 | 1.41 | 0.16 | 0.968 | Br 86% |
| 60 | 3.94 to 4.10 | 1.30 | 0.14 | 0.966 | Br 89% |
| 61 | 4.01 to 4.17 | 1.35 | 0.12 | 0.965 | Br 87% |
| 62 | 4.05 to 4.22 | 1.46 | 0.09 | 0.964 | Br 87% |
| 63 | 4.12 to 4.26 | 1.50 | 0.07 | 0.963 | Br 90% |
| 64 | 4.23 to 4.30 | 1.47 | 0.08 | 0.962 | Br 90% |
| 65 | 4.28 to 4.37 | 1.49 | 0.10 | 0.961 | Br 88% |
| 66 | 4.40 to 4.50 | 0.99 | 0.05 | 0.959 | Br 95% |
| 67 | 4.49 to 4.58 | 1.23 | 0.09 | 0.957 | Br 91% |
| 68 | 4.64 to 4.75 | 1.19 | 0.09 | 0.954 | Br 89% |
| 69 | 4.70 to 4.84 | 1.17 | 0.08 | 0.953 | Br 87% |
| 70 | 5.20 to 5.40 | 3.23 | 0.09 | 0.943 | Mg 64% |
| 71 | 5.37 to 5.95 | 2.96 | 0.21 | 0.936 | Mg 73% |
| 72 | 6.15 to 6.41 | 0.77 | 0.26 | 0.921 | Mg 85% |
| 73 | 6.27 to 6.72 | 0.99 | 0.38 | 0.915 | Mg 87% |
| 74 | 6.53 to 6.79 | 1.29 | 0.36 | 0.911 | Mg 87% |
| 75 | 6.59 to 7.04 | 0.83 | 0.31 | 0.907 | Mg 86% |
| 76 | 6.90 to 7.37 | 0.74 | 0.14 | 0.899 | Mg 87% |
| 77 | 6.96 to 7.85 | 0.77 | 0.30 | 0.894 | Mg 86% |
| 78 | 8.44 to 8.67 | 0.46 | 0.09 | 0.857 | Mg 90% |
| 79 | 8.54 to 8.77 | 0.45 | 0.08 | 0.855 | Mg 90% |
| 80 | 8.74 to 8.99 | 0.74 | 0.08 | 0.849 | Mg 90% |
| 81 | 8.79 to 9.50 | 0.62 | 0.06 | 0.842 | Mg 88% |

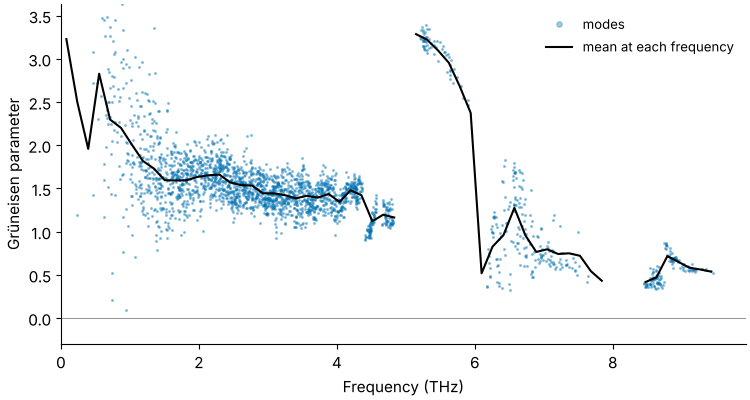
The volume Grüneisen parameters of 2,500 modes of S4 picked at random from the mesh, of which 14 lie outside the plot. A positive one softens as the crystal swells. Modes with a negative one hold 0.0% of the heat capacity at 300 K.

#### Expansion to first order

Warming at a fixed cell builds up a thermal pressure, positive in compression, whose slope with temperature is Σ c·γᵢ/V over the modes, where c is a mode's heat capacity. Letting the cell yield turns that into α = S·Σ c·γ/V. At 300 K, Cv = 2.9069 k per atom and V = 29.980 Å³ per atom, so Cv/V = 1.3387 MPa/K.

| Direction | γ, weighted by heat capacity | Thermal pressure's slope (MPa/K) | α (10⁻⁶/K) |
| --- | --- | --- | --- |
| xx | 1.481 | 1.983 | 29.50 |
| yy | 1.325 | 1.773 | 19.39 |
| zz | 1.705 | 2.283 | 22.83 |
| yz | −0.055 | −0.074 | −0.63 |
| xz | −0.015 | −0.020 | −2.89 |
| xy | −0.029 | −0.038 | 7.15 |

The first three add up to a volume coefficient of 71.7×10⁻⁶/K, and the shears are engineering strains. The tensor's principal values are 18.3, 22.6, 30.9×10⁻⁶/K. Zero-point motion alone swells the static cell by 0.53% in volume. The heat capacity at constant pressure adds T·V·α·C·α, which is 0.0944 k per atom at 300 K.

| T (K) | γ = αBV/Cv | α along a (10⁻⁶/K) | along b | along c | α volume | Volume over the static one (%) | Cp (J/(K mol of atoms)) |
| --- | --- | --- | --- | --- | --- | --- | --- |
| 30 | 1.742 | 11.98 | 8.07 | 6.56 | 24.20 | 0.554 | 6.795 |
| 40 | 1.653 | 15.72 | 10.54 | 10.06 | 33.90 | 0.583 | 10.044 |
| 50 | 1.603 | 18.56 | 12.41 | 12.88 | 41.64 | 0.621 | 12.733 |
| 75 | 1.540 | 23.03 | 15.25 | 17.28 | 54.12 | 0.742 | 17.281 |
| 100 | 1.507 | 25.45 | 16.75 | 19.48 | 60.80 | 0.887 | 19.896 |
| 125 | 1.488 | 26.87 | 17.65 | 20.66 | 64.66 | 1.044 | 21.498 |
| 150 | 1.476 | 27.75 | 18.24 | 21.34 | 67.04 | 1.209 | 22.543 |
| 200 | 1.461 | 28.73 | 18.93 | 22.07 | 69.67 | 1.552 | 23.784 |
| 250 | 1.454 | 29.22 | 19.29 | 22.42 | 70.98 | 1.904 | 24.490 |
| 300 | 1.450 | 29.50 | 19.50 | 22.61 | 71.73 | 2.260 | 24.954 |
| 350 | 1.448 | 29.68 | 19.63 | 22.72 | 72.19 | 2.620 | 25.295 |
| 400 | 1.446 | 29.79 | 19.72 | 22.80 | 72.50 | 2.982 | 25.568 |
| 450 | 1.445 | 29.87 | 19.78 | 22.85 | 72.71 | 3.345 | 25.800 |
| 500 | 1.444 | 29.93 | 19.83 | 22.89 | 72.86 | 3.709 | 26.006 |
| 600 | 1.443 | 30.01 | 19.89 | 22.94 | 73.06 | 4.439 | 26.371 |
| 700 | 1.442 | 30.05 | 19.92 | 22.97 | 73.18 | 5.170 | 26.702 |

Under 30 K the mesh is too coarse for the few modes that count. By 800 K the strain from warming has passed 1.7% in the mean or 3% in one direction, and a theory of first order gives no value.

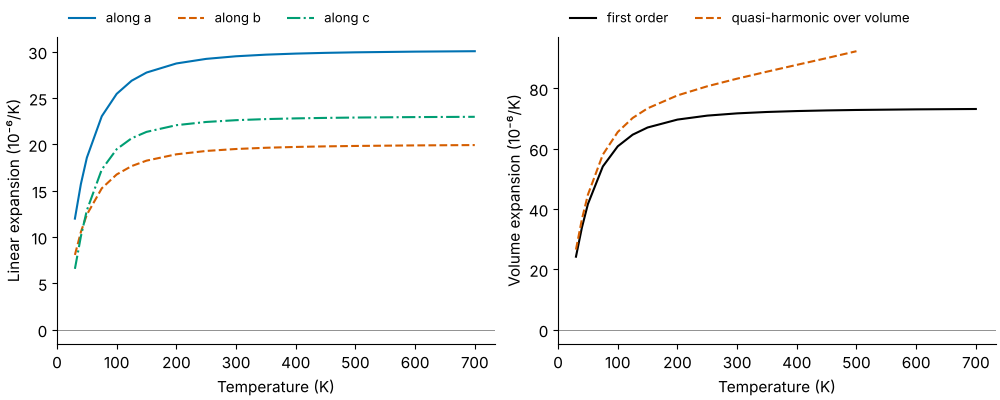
The coefficients of thermal expansion of S4, along the conventional cell's axes to first order (left) and of its volume (right). The first-order curves end before the strain from warming passes 1.7% in the mean or 3% in one direction. The quasi-harmonic curve ends where its least free energy leaves the volumes in the fit, or at 1,000 K.

#### The quasi-harmonic approximation over volume

At each of these volumes the cell's shape and the atoms were relaxed in the static potential, and the phonons were calculated again. Energies are in meV per atom, the static one being measured from the static minimum.

| Change (%) | Volume (Å³/atom) | Static energy | Static pressure (GPa) | Lowest mode (THz) | Mean (THz) | Phonons' free energy at 0 K | 300 K | 600 K | 900 K | In the fit |
| --- | --- | --- | --- | --- | --- | --- | --- | --- | --- | --- |
| −3.5 | 28.931 | 3.39 | 1.079 | 0.15 | 3.560 | 22.08 | −54.09 | −217.74 | −421.52 | yes |
| −2.0 | 29.381 | 1.07 | 0.585 | 0.15 | 3.484 | 21.62 | −56.02 | −221.52 | −427.17 | yes |
| −1.0 | 29.680 | 0.26 | 0.281 | 0.15 | 3.440 | 21.34 | −57.11 | −223.65 | −430.35 | yes |
| 0.0 | 29.980 | 0.00 | 0.000 | 0.14 | 3.394 | 21.06 | −58.33 | −226.04 | −433.93 | yes |
| 1.0 | 30.280 | 0.25 | −0.260 | 0.14 | 3.353 | 20.80 | −59.43 | −228.22 | −437.17 | yes |
| 2.0 | 30.580 | 0.96 | −0.499 | 0.13 | 3.313 | 20.55 | −60.57 | −230.44 | −440.50 | yes |
| 3.5 | 31.030 | 2.82 | −0.820 | 0.12 | 3.252 | 20.18 | −62.38 | −234.02 | −445.85 | yes |
| 5.0 | 31.479 | 5.50 | −1.082 | 0.10 | 3.203 | 19.87 | −63.94 | −237.09 | −450.45 | yes |
| 7.0 | 32.079 | 10.12 | −1.393 | 0.29i | 3.138 | 19.47 | −65.65 | −240.19 | −454.85 | no |
| 9.5 | 32.828 | 17.43 | −1.725 | 0.07 | 3.067 | 19.03 | −68.20 | −245.49 | −463.01 | no |

Modes that are imaginary or under 0.1 THz are left out of the sums, and take their entropy with them. So the fit uses the longest run of volumes round the static one in which a real lowest mode keeps a third of its frequency, the share that is left out changes by under 0.05%, the cell relaxed, and the results lie on smooth curves.

The static energy is fitted by a third-order Birch–Murnaghan curve, which gives the calculated pressures within 0.02 GPa, and the phonons' free energy by a parabola, which misses it at 300 K by at most 0.079 meV per atom. Their sum F is least at the equilibrium volume. There B = V·∂²F/∂V², α = (∂s/∂V)/B with s the entropy, and Cp = Cv + T·V·B·α².

| T (K) | Volume (Å³/atom) | B (GPa) | α volume (10⁻⁶/K) | The same to first order | Cp (J/(K mol of atoms)) |
| --- | --- | --- | --- | --- | --- |
| 0 | 30.1389 | 26.5 | 0.0 | 0.0 | 0.000 |
| 50 | 30.1701 | 26.2 | 44.8 | 41.6 | 12.842 |
| 75 | 30.2096 | 25.9 | 58.0 | 54.1 | 17.388 |
| 100 | 30.2567 | 25.6 | 65.5 | 60.8 | 19.997 |
| 125 | 30.3083 | 25.3 | 70.2 | 64.7 | 21.595 |
| 150 | 30.3625 | 25.0 | 73.4 | 67.0 | 22.639 |
| 200 | 30.4778 | 24.4 | 77.7 | 69.7 | 23.887 |
| 250 | 30.5988 | 23.8 | 80.7 | 71.0 | 24.609 |
| 300 | 30.7243 | 23.2 | 83.2 | 71.7 | 25.099 |
| 350 | 30.8543 | 22.6 | 85.6 | 72.2 | 25.476 |
| 400 | 30.9887 | 21.9 | 87.8 | 72.5 | 25.792 |
| 450 | 31.1263 | 21.3 | 90.1 | 72.7 | 26.077 |
| 500 | 31.2690 | 20.7 | 92.3 | 72.9 | 26.344 |

By 600 K the least free energy has left the volumes in the fit, and no value is given.

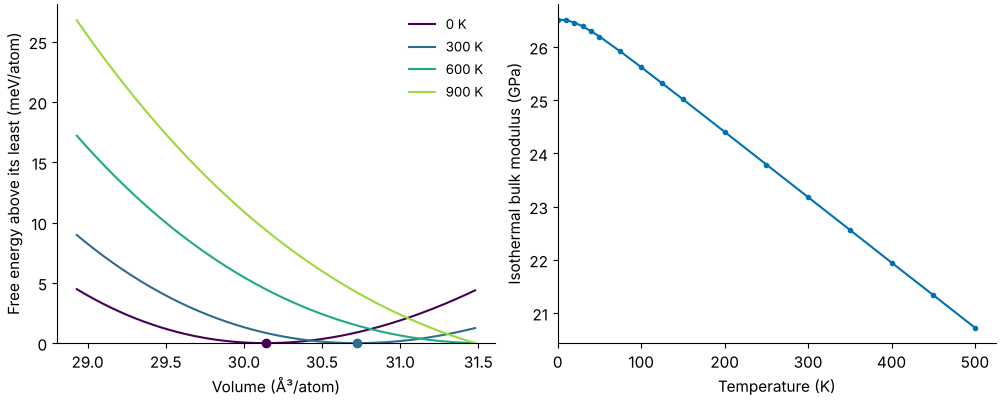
The fitted quasi-harmonic free energy of S4 against volume, each curve measured from its own lowest value, with a dot on each minimum that lies inside the range (left). The bulk modulus is the curvature at the minimum (right).

#### Error bars

The first-order calculation was repeated with a supercell of 621 atoms, a mesh of 6×6×6 and strains of ±1.0%. Its lowest mode is 0.15 THz. At 300 K the two runs give the following.

| Run | α along a (10⁻⁶/K) | along b | along c | α volume | γ = αBV/Cv | Static B (GPa) | Cp (J/(K mol of atoms)) | Entropy (J/(K mol of atoms)) |
| --- | --- | --- | --- | --- | --- | --- | --- | --- |
| Main | 29.50 | 19.50 | 22.61 | 71.73 | 1.45 | 27.06 | 24.95 | 44.50 |
| Repeated | 31.44 | 17.62 | 27.55 | 72.22 | 1.46 | 27.05 | 24.98 | 44.51 |

The fit over volume was repeated without an outer volume.

| Fit | B (GPa) | α volume (10⁻⁶/K) |
| --- | --- | --- |
| All volumes | 23.18 | 83.24 |
| Without the smallest | 22.60 | 85.66 |
| Without the largest | 23.20 | 84.38 |

| Value | Source | Arithmetic | Change |
| --- | --- | --- | --- |
| Volume expansion, first order (10⁻⁶/K) | supercell, mesh and strain | 72.22 − 71.73 | 0.49 |
| Volume expansion, first order (10⁻⁶/K) | the two theories | 83.24 − 71.73 | 11.51 |
| Volume expansion, quasi-harmonic over volume (10⁻⁶/K) | the two theories | 71.73 − 83.24 | −11.51 |
| Volume expansion, quasi-harmonic over volume (10⁻⁶/K) | the fit's range | 85.66 − 83.24 | 2.42 |
| Grüneisen parameter, αBV/Cv | supercell, mesh and strain | 1.46 − 1.45 | 0.01 |
| Grüneisen parameter, αBV/Cv | the two theories | 11.51 × 0.0202, which is BV/Cv in 10⁶ K | 0.23 |
| Cp (J/(K mol of atoms)) | supercell, mesh and strain | 24.98 − 24.95 | 0.03 |
| Cp (J/(K mol of atoms)) | the expansion's bar | 2 × 11.52/71.73 × 0.78, which is Cp − Cv | 0.25 |
| Vibrational entropy (J/(K mol of atoms)) | supercell, mesh and strain | 44.51 − 44.50 | 0.01 |
| Static bulk modulus (GPa) | supercell, mesh and strain | 27.05 − 27.06 | −0.01 |
| Bulk modulus, quasi-harmonic over volume (GPa) | the fit's range | 22.60 − 23.18 | −0.58 |

A value's bar is the root of the sum of the squares of its changes, and at least one in the last place that is printed.

### The polymorph's values

| At 300 K | Value | Error bar | The bar covers |
| --- | --- | --- | --- |
| Volume expansion, first order (10⁻⁶/K) | 71.7 | ±11.5 | supercell, mesh and strain; the two theories |
| Volume expansion, quasi-harmonic over volume (10⁻⁶/K) | 83.2 | ±11.8 | the two theories; the fit's range |
| Grüneisen parameter, αBV/Cv | 1.45 | ±0.23 | supercell, mesh and strain; the two theories |
| Cp (J/(K mol of atoms)) | 24.95 | ±0.25 | supercell, mesh and strain; the expansion's bar |
| Vibrational entropy (J/(K mol of atoms)) | 44.50 | ±0.01 | supercell, mesh and strain |
| Static bulk modulus (GPa) | 27.1 | ±0.1 | supercell, mesh and strain |
| Bulk modulus, quasi-harmonic over volume (GPa) | 23.2 | ±0.6 | the fit's range |
| Cp (J/(g K)) | 0.303 | ±0.003 | supercell, mesh and strain; the expansion's bar |
| Debye temperature of the hot limit, from the mean square frequency (K) | 242 | not calculated | nothing |

The linear expansion of S4 at 300 K, to first order and in 10⁻⁶/K, is:

| Run | Along a | Along b | Along c | Least principal value | Middle | Greatest |
| --- | --- | --- | --- | --- | --- | --- |
| Main | 29.5 | 19.5 | 22.6 | 18.3 | 22.6 | 30.9 |
| Repeated with other settings | 31.4 | 17.6 | 27.6 | 8.8 | 27.1 | 36.3 |

As a test, six supercells were drawn from the harmonic phonons' own distribution of displacements, with zero-point motion. This is the rms force that the harmonic constants miss in them, as a share of the whole, at the first of 100, 300 and 600 K where it passes 40%. The test's supercell is smaller than the phonons', and has harmonic constants of its own. A large share need not shift an element's mean frequency much.

| T (K) | All atoms of S4 | Mg | Br | Ba |
| --- | --- | --- | --- | --- |
| 600 | 44% | 48% | 41% | 49% |

No bar covers anharmonicity beyond the quasi-harmonic level or the functional's error. The two runs' linear values differ by over half of their range, so the anisotropy isn't resolved. In S4 44% of the rms force at 600 K isn't harmonic, so its values at that temperature and above are rough. No separate long-range electric term is added to the phonons, so the splitting of longitudinal from transverse optical modes is missing at Γ and rough near it. Values above room temperature assume that the phase survives.

## Thermal conductivity of the lattice of polymorph S4

The phonons here are calculated in the learned interatomic potential that was used for the structure search.

Phonons carry heat in two ways. Each mode travels as a particle until it is scattered, which gives κ = Σ c·v·v·τ/V from its heat capacity c, group velocity v and lifetime τ. Where branches lie closer together than their widths, heat also passes between them like a wave. That second part, the coherence, comes from the terms of the Green–Kubo formula that join two different branches at one wave vector, each weighted by a Lorentzian of their difference in frequency with the sum of their widths. It is negligible in simple crystals, but its share grows with temperature, and it can dominate in large or soft cells. Both need the modes' widths, and so the cubic part of the energy.

### Polymorph S4

The structure (27 atoms in the primitive cell) is at rest in the potential, and its harmonic constants come from a supercell of 1431 atoms.

#### How anharmonic it is

Six supercells were drawn at each temperature from the harmonic phonons' own distribution of displacements, with zero-point motion and without modes under 0.3 THz. The measure is the rms of the force that the harmonic constants miss, over the rms of the whole force. The test's supercell is smaller than the phonons', and has harmonic constants of its own. Perturbation theory is taken here to be rough where that passes 0.4.

| T (K) | All atoms | Mg | Br | Ba |
| --- | --- | --- | --- | --- |
| 100 | 0.220 | 0.223 | 0.218 | 0.219 |
| 300 | 0.320 | 0.364 | 0.300 | 0.331 |
| 600 | 0.441 | 0.479 | 0.413 | 0.492 |

#### Third-order force constants

Each atom of the primitive cell was moved by ±0.03 Å along each axis, together with each atom within 6.87 Å of it, in a supercell of 135 atoms. That took 45,900 supercells. From the force F on a third atom, Φ = −[F(+,+) − F(+,−) − F(−,+) + F(−,−)]/(4h²), where h is the step. The constants were kept for the 30,333 ordered sets of three atoms, the first in the primitive cell, that all lie within that range of one another. They should not depend on the order of the three, and averaging over the orders changed them by 3.07%. They should also sum to zero over any one atom, since moving the whole crystal costs nothing. The cut-off breaks that rule slightly, and restoring it changed them by 1.36%.

#### Widths

A mode decays into two others, or merges with one, at a rate given by the golden rule, and its width is that rate over 2π. The sum runs over a mesh of 216 wave vectors, of which 112 are distinct, with tetrahedra for the conservation of energy. Natural isotopes add a width that doesn't depend on temperature. Widths here are full widths in THz, and a lifetime is τ = 1/(2π × width). These are the optical modes at Γ. The rule fails for a mode that is wider than its frequency, and overstates the isotopes' width in a flat branch. No separate long-range electric term is added to the phonons, so the splitting of longitudinal from transverse optical modes is missing at Γ and rough near it.

| Mode | THz | Width at 100 K | 300 K | 600 K | From isotopes | Lifetime at 300 K (ps) |
| --- | --- | --- | --- | --- | --- | --- |
| 4 | 0.72 | 0.0241 | 0.0797 | 0.1611 | 0.0001 | 1.99 |
| 5 | 0.97 | 0.0218 | 0.0706 | 0.1422 | 0.0000 | 2.25 |
| 6 | 1.08 | 0.0267 | 0.0852 | 0.1715 | 0.0001 | 1.87 |
| 7 | 1.19 | 0.0279 | 0.0922 | 0.1863 | 0.0001 | 1.72 |
| 8 | 1.33 | 0.0278 | 0.0900 | 0.1814 | 0.0001 | 1.77 |
| 9 | 1.36 | 0.0197 | 0.0643 | 0.1297 | 0.0001 | 2.47 |
| 10 | 1.42 | 0.0244 | 0.0811 | 0.1639 | 0.0002 | 1.96 |
| 11 | 1.50 | 0.0257 | 0.0825 | 0.1662 | 0.0002 | 1.92 |
| 12 | 1.51 | 0.0234 | 0.0808 | 0.1641 | 0.0001 | 1.97 |
| 13 | 1.57 | 0.0409 | 0.1293 | 0.2599 | 0.0001 | 1.23 |
| 14 | 1.64 | 0.0257 | 0.0830 | 0.1672 | 0.0002 | 1.91 |
| 15 | 1.73 | 0.0311 | 0.1035 | 0.2095 | 0.0004 | 1.53 |
| 16 | 1.79 | 0.0266 | 0.0854 | 0.1720 | 0.0003 | 1.86 |
| 17 | 1.90 | 0.0258 | 0.0853 | 0.1728 | 0.0003 | 1.86 |
| 18 | 1.92 | 0.0277 | 0.0900 | 0.1816 | 0.0004 | 1.76 |
| 19 | 2.02 | 0.0444 | 0.1423 | 0.2867 | 0.0002 | 1.12 |
| 20 | 2.04 | 0.0438 | 0.1403 | 0.2825 | 0.0002 | 1.13 |
| 21 | 2.09 | 0.0437 | 0.1384 | 0.2785 | 0.0004 | 1.15 |
| 22 | 2.20 | 0.0366 | 0.1226 | 0.2486 | 0.0004 | 1.29 |
| 23 | 2.22 | 0.0281 | 0.0987 | 0.2017 | 0.0003 | 1.61 |
| 24 | 2.24 | 0.0470 | 0.1504 | 0.3030 | 0.0007 | 1.05 |
| 25 | 2.29 | 0.0382 | 0.1267 | 0.2564 | 0.0006 | 1.25 |
| 26 | 2.33 | 0.0333 | 0.1081 | 0.2182 | 0.0006 | 1.46 |
| 27 | 2.37 | 0.0367 | 0.1204 | 0.2432 | 0.0005 | 1.32 |
| 28 | 2.48 | 0.0544 | 0.1698 | 0.3412 | 0.0005 | 0.934 |
| 29 | 2.50 | 0.0364 | 0.1140 | 0.2291 | 0.0003 | 1.39 |
| 30 | 2.51 | 0.0401 | 0.1269 | 0.2553 | 0.0005 | 1.25 |
| 31 | 2.56 | 0.0612 | 0.1877 | 0.3765 | 0.0005 | 0.846 |
| 32 | 2.64 | 0.0383 | 0.1212 | 0.2440 | 0.0007 | 1.31 |
| 33 | 2.69 | 0.0419 | 0.1333 | 0.2684 | 0.0006 | 1.19 |
| 34 | 2.78 | 0.0338 | 0.1081 | 0.2178 | 0.0006 | 1.46 |
| 35 | 2.79 | 0.0403 | 0.1339 | 0.2710 | 0.0005 | 1.18 |
| 36 | 2.87 | 0.0640 | 0.1943 | 0.3892 | 0.0006 | 0.817 |
| 37 | 2.91 | 0.0402 | 0.1252 | 0.2515 | 0.0007 | 1.26 |
| 38 | 2.94 | 0.0446 | 0.1386 | 0.2783 | 0.0008 | 1.14 |
| 39 | 2.97 | 0.0406 | 0.1260 | 0.2531 | 0.0011 | 1.25 |
| 40 | 3.01 | 0.0451 | 0.1394 | 0.2799 | 0.0007 | 1.14 |
| 41 | 3.03 | 0.0503 | 0.1510 | 0.3021 | 0.0008 | 1.05 |
| 42 | 3.04 | 0.0467 | 0.1458 | 0.2932 | 0.0008 | 1.09 |
| 43 | 3.09 | 0.0569 | 0.1697 | 0.3393 | 0.0007 | 0.934 |
| 44 | 3.18 | 0.0481 | 0.1471 | 0.2950 | 0.0011 | 1.07 |
| 45 | 3.19 | 0.0451 | 0.1390 | 0.2790 | 0.0009 | 1.14 |
| 46 | 3.31 | 0.0424 | 0.1306 | 0.2622 | 0.0009 | 1.21 |
| 47 | 3.34 | 0.0360 | 0.1151 | 0.2321 | 0.0010 | 1.37 |
| 48 | 3.37 | 0.0452 | 0.1369 | 0.2743 | 0.0016 | 1.15 |
| 49 | 3.37 | 0.0399 | 0.1196 | 0.2393 | 0.0014 | 1.32 |
| 50 | 3.45 | 0.0464 | 0.1529 | 0.3093 | 0.0010 | 1.03 |
| 51 | 3.47 | 0.0396 | 0.1230 | 0.2470 | 0.0015 | 1.28 |
| 52 | 3.49 | 0.0488 | 0.1462 | 0.2925 | 0.0013 | 1.08 |
| 53 | 3.57 | 0.0406 | 0.1264 | 0.2540 | 0.0011 | 1.25 |
| 54 | 3.64 | 0.0546 | 0.1626 | 0.3250 | 0.0008 | 0.974 |
| 55 | 3.69 | 0.0397 | 0.1240 | 0.2494 | 0.0014 | 1.27 |
| 56 | 3.75 | 0.0483 | 0.1498 | 0.3009 | 0.0018 | 1.05 |
| 57 | 3.77 | 0.0493 | 0.1445 | 0.2884 | 0.0007 | 1.10 |
| 58 | 3.85 | 0.0651 | 0.2058 | 0.4144 | 0.0020 | 0.766 |
| 59 | 3.88 | 0.0462 | 0.1398 | 0.2800 | 0.0020 | 1.12 |
| 60 | 3.97 | 0.0471 | 0.1382 | 0.2760 | 0.0011 | 1.14 |
| 61 | 4.02 | 0.0544 | 0.1603 | 0.3203 | 0.0014 | 0.984 |
| 62 | 4.03 | 0.0552 | 0.1679 | 0.3369 | 0.0013 | 0.941 |
| 63 | 4.24 | 0.0582 | 0.1694 | 0.3381 | 0.0038 | 0.919 |
| 64 | 4.28 | 0.0587 | 0.1714 | 0.3420 | 0.0074 | 0.890 |
| 65 | 4.33 | 0.0650 | 0.1915 | 0.3827 | 0.0032 | 0.817 |
| 66 | 4.50 | 0.0820 | 0.2508 | 0.5035 | 0.0019 | 0.630 |
| 67 | 4.51 | 0.0689 | 0.2022 | 0.4039 | 0.0020 | 0.780 |
| 68 | 4.67 | 0.0624 | 0.1843 | 0.3687 | 0.0065 | 0.834 |
| 69 | 4.74 | 0.0997 | 0.2971 | 0.5946 | 0.0041 | 0.528 |
| 70 | 5.33 | 0.1870 | 0.5528 | 1.1054 | 0.0225 | 0.277 |
| 71 | 5.36 | 0.2241 | 0.6464 | 1.2888 | 0.0082 | 0.243 |
| 72 | 6.17 | 0.2018 | 0.6225 | 1.2514 | 0.0380 | 0.241 |
| 73 | 6.29 | 0.2148 | 0.6632 | 1.3337 | 0.0576 | 0.221 |
| 74 | 6.56 | 0.1615 | 0.4617 | 0.9202 | 0.0668 | 0.301 |
| 75 | 6.58 | 0.2159 | 0.6231 | 1.2434 | 0.0882 | 0.224 |
| 76 | 6.89 | 0.1293 | 0.3672 | 0.7313 | 0.0117 | 0.420 |
| 77 | 6.98 | 0.1240 | 0.3459 | 0.6875 | 0.0649 | 0.387 |
| 78 | 8.43 | 0.1008 | 0.2554 | 0.5011 | 0.0000 | 0.623 |
| 79 | 8.54 | 0.1418 | 0.3618 | 0.7107 | 0.1888 | 0.289 |
| 80 | 8.76 | 0.1446 | 0.3568 | 0.6977 | 0.1176 | 0.335 |
| 81 | 8.79 | 0.1689 | 0.4162 | 0.8137 | 0.1813 | 0.266 |

Over the whole mesh at 300 K, with the branches numbered by frequency and the means weighted by heat capacity:

| Branch | Mean THz | Heat capacity (kJ/(m³ K)) | Mean speed (km/s) | Mean width (THz) | Particle conductivity (mW/(m K)) |
| --- | --- | --- | --- | --- | --- |
| 1 | 0.60 | 17.0 | 0.770 | 0.0497 | 33.2 |
| 2 | 0.73 | 17.0 | 0.930 | 0.0445 | 43.5 |
| 3 | 0.85 | 17.0 | 0.858 | 0.0556 | 33.8 |
| 4 | 0.98 | 17.0 | 0.707 | 0.0572 | 14.5 |
| 5 | 1.08 | 17.0 | 0.645 | 0.0642 | 8.6 |
| 6 | 1.17 | 17.0 | 0.480 | 0.0660 | 4.4 |
| 7 | 1.24 | 17.0 | 0.534 | 0.0725 | 4.9 |
| 8 | 1.32 | 17.0 | 0.472 | 0.0729 | 3.6 |
| 9 | 1.39 | 17.0 | 0.424 | 0.0750 | 2.9 |
| 10 | 1.44 | 17.0 | 0.397 | 0.0813 | 2.4 |
| 11 | 1.50 | 17.0 | 0.438 | 0.0827 | 2.7 |
| 12 | 1.57 | 17.0 | 0.394 | 0.0802 | 2.4 |
| 13 | 1.62 | 17.0 | 0.413 | 0.0885 | 2.3 |
| 14 | 1.68 | 17.0 | 0.409 | 0.0890 | 2.2 |
| 15 | 1.73 | 16.9 | 0.408 | 0.0907 | 2.1 |
| 16 | 1.79 | 16.9 | 0.393 | 0.0939 | 2.0 |
| 17 | 1.85 | 16.9 | 0.405 | 0.0972 | 1.9 |
| 18 | 1.91 | 16.9 | 0.426 | 0.1002 | 2.1 |
| 19 | 1.97 | 16.9 | 0.405 | 0.1140 | 1.6 |
| 20 | 2.04 | 16.9 | 0.383 | 0.1183 | 1.4 |
| 21 | 2.10 | 16.9 | 0.357 | 0.1234 | 1.2 |
| 22 | 2.15 | 16.9 | 0.293 | 0.1305 | 0.7 |
| 23 | 2.19 | 16.9 | 0.319 | 0.1305 | 0.9 |
| 24 | 2.24 | 16.9 | 0.295 | 0.1297 | 0.7 |
| 25 | 2.28 | 16.9 | 0.288 | 0.1341 | 0.7 |
| 26 | 2.33 | 16.9 | 0.285 | 0.1335 | 0.7 |
| 27 | 2.37 | 16.9 | 0.304 | 0.1365 | 0.8 |
| 28 | 2.42 | 16.8 | 0.284 | 0.1302 | 0.7 |
| 29 | 2.47 | 16.8 | 0.306 | 0.1315 | 0.8 |
| 30 | 2.52 | 16.8 | 0.358 | 0.1361 | 1.1 |
| 31 | 2.57 | 16.8 | 0.365 | 0.1401 | 1.1 |
| 32 | 2.62 | 16.8 | 0.312 | 0.1413 | 0.7 |
| 33 | 2.66 | 16.8 | 0.342 | 0.1409 | 0.9 |
| 34 | 2.71 | 16.8 | 0.345 | 0.1398 | 0.9 |
| 35 | 2.76 | 16.8 | 0.373 | 0.1434 | 1.1 |
| 36 | 2.80 | 16.8 | 0.353 | 0.1417 | 1.0 |
| 37 | 2.85 | 16.8 | 0.315 | 0.1407 | 0.8 |
| 38 | 2.90 | 16.8 | 0.330 | 0.1497 | 0.8 |
| 39 | 2.95 | 16.7 | 0.298 | 0.1433 | 0.7 |
| 40 | 2.99 | 16.7 | 0.318 | 0.1459 | 0.7 |
| 41 | 3.03 | 16.7 | 0.318 | 0.1428 | 0.8 |
| 42 | 3.08 | 16.7 | 0.329 | 0.1385 | 0.9 |
| 43 | 3.12 | 16.7 | 0.329 | 0.1419 | 0.8 |
| 44 | 3.16 | 16.7 | 0.292 | 0.1387 | 0.6 |
| 45 | 3.21 | 16.7 | 0.292 | 0.1367 | 0.7 |
| 46 | 3.26 | 16.7 | 0.312 | 0.1349 | 0.8 |
| 47 | 3.30 | 16.7 | 0.332 | 0.1433 | 0.8 |
| 48 | 3.35 | 16.7 | 0.333 | 0.1421 | 0.9 |
| 49 | 3.39 | 16.6 | 0.345 | 0.1391 | 0.9 |
| 50 | 3.44 | 16.6 | 0.323 | 0.1366 | 0.8 |
| 51 | 3.48 | 16.6 | 0.334 | 0.1381 | 0.9 |
| 52 | 3.53 | 16.6 | 0.324 | 0.1457 | 0.8 |
| 53 | 3.57 | 16.6 | 0.334 | 0.1503 | 0.8 |
| 54 | 3.63 | 16.6 | 0.309 | 0.1428 | 0.7 |
| 55 | 3.68 | 16.6 | 0.283 | 0.1478 | 0.6 |
| 56 | 3.75 | 16.6 | 0.275 | 0.1501 | 0.6 |
| 57 | 3.82 | 16.5 | 0.260 | 0.1688 | 0.5 |
| 58 | 3.87 | 16.5 | 0.291 | 0.1758 | 0.6 |
| 59 | 3.94 | 16.5 | 0.322 | 0.1795 | 0.6 |
| 60 | 4.01 | 16.5 | 0.303 | 0.1723 | 0.6 |
| 61 | 4.07 | 16.5 | 0.263 | 0.1818 | 0.4 |
| 62 | 4.13 | 16.4 | 0.241 | 0.1861 | 0.4 |
| 63 | 4.20 | 16.4 | 0.236 | 0.1814 | 0.3 |
| 64 | 4.27 | 16.4 | 0.147 | 0.1869 | 0.1 |
| 65 | 4.32 | 16.4 | 0.162 | 0.1998 | 0.1 |
| 66 | 4.46 | 16.3 | 0.160 | 0.2122 | 0.1 |
| 67 | 4.54 | 16.3 | 0.142 | 0.2559 | 0.1 |
| 68 | 4.70 | 16.3 | 0.178 | 0.2289 | 0.1 |
| 69 | 4.78 | 16.2 | 0.237 | 0.2628 | 0.2 |
| 70 | 5.28 | 16.1 | 0.262 | 0.6542 | 0.1 |
| 71 | 5.58 | 16.0 | 0.848 | 0.6264 | 1.4 |
| 72 | 6.25 | 15.7 | 0.359 | 0.6840 | 0.2 |
| 73 | 6.49 | 15.6 | 0.687 | 0.5542 | 0.9 |
| 74 | 6.64 | 15.5 | 0.462 | 0.5812 | 0.4 |
| 75 | 6.80 | 15.5 | 0.607 | 0.5586 | 0.8 |
| 76 | 7.09 | 15.3 | 0.744 | 0.4492 | 1.3 |
| 77 | 7.30 | 15.2 | 1.351 | 0.5330 | 4.0 |
| 78 | 8.56 | 14.6 | 0.366 | 0.5375 | 0.3 |
| 79 | 8.65 | 14.6 | 0.375 | 0.5992 | 0.2 |
| 80 | 8.83 | 14.5 | 0.343 | 0.5273 | 0.2 |
| 81 | 9.04 | 14.4 | 1.044 | 0.5395 | 2.3 |

The heat capacity comes to 1.34 MJ/(m³ K), and the last column to 0.218 W/(m K). The mean mode moves at 0.40 km/s and has a width of 0.19 THz, against a mean spacing between branches of 9.50/81 = 0.12 THz. Weighted by the particle conductivity, the median speed is 1.18 km/s, the median lifetime 3.4 ps and the median mean free path 3.4 nm.

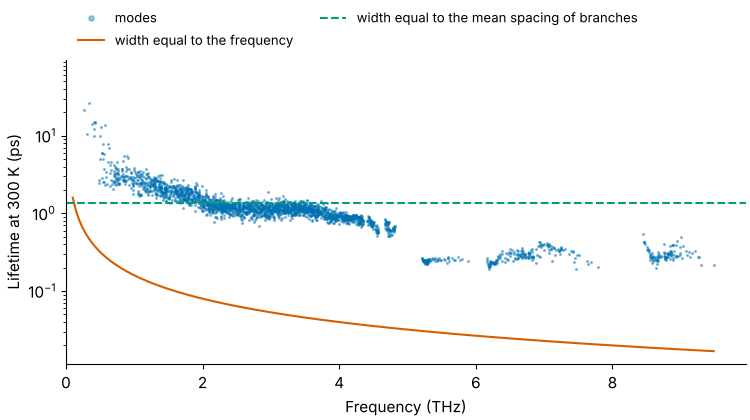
The lifetimes at 300 K of 2,500 modes of S4, picked at random from the mesh's distinct wave vectors. Modes below the dashed line overlap their neighbours, as do some above it where branches crowd. Below the solid line a mode would hardly oscillate, and none of those drawn lies there.

#### The conductivity

Conductivities are in W/(m K). x, y and z are the Cartesian axes in which the conventional cell's unit vectors are a = (1.000, 0.000, 0.000), b = (0.014, 1.000, 0.000), c = (0.223, 0.208, 0.952).

| T (K) | xx | yy | zz | yz | xz | xy | Mean as particles | Mean between branches | Mean in total | Width ÷ frequency, capped at 100%, mean by heat capacity |
| --- | --- | --- | --- | --- | --- | --- | --- | --- | --- | --- |
| 50 | 1.653 | 1.286 | 1.646 | 0.041 | −0.166 | −0.071 | 1.444 | 0.085 | 1.528 | 0.8% |
| 100 | 0.879 | 0.706 | 0.867 | 0.012 | −0.077 | −0.014 | 0.658 | 0.160 | 0.818 | 1.7% |
| 150 | 0.672 | 0.553 | 0.665 | 0.005 | −0.054 | −0.002 | 0.435 | 0.195 | 0.630 | 2.6% |
| 200 | 0.572 | 0.480 | 0.571 | 0.001 | −0.044 | 0.003 | 0.326 | 0.214 | 0.541 | 3.6% |
| 300 | 0.472 | 0.409 | 0.480 | −0.002 | −0.033 | 0.008 | 0.218 | 0.235 | 0.454 | 5.4% |
| 400 | 0.421 | 0.374 | 0.436 | −0.004 | −0.027 | 0.009 | 0.164 | 0.246 | 0.410 | 7.2% |
| 500 | 0.390 | 0.352 | 0.409 | −0.004 | −0.023 | 0.010 | 0.132 | 0.252 | 0.384 | 9.0% |
| 600 | 0.368 | 0.338 | 0.391 | −0.005 | −0.020 | 0.010 | 0.110 | 0.256 | 0.366 | 10.8% |
| 750 | 0.345 | 0.323 | 0.371 | −0.005 | −0.017 | 0.010 | 0.088 | 0.258 | 0.346 | 13.5% |
| 900 | 0.329 | 0.313 | 0.355 | −0.005 | −0.015 | 0.010 | 0.073 | 0.259 | 0.332 | 16.2% |

At 300 K the principal values are 0.408, 0.444 and 0.509, and the terms between branches give 52% of the mean. From 300 to 600 K the mean goes as T to the power −0.31, where particles with a classical heat capacity would give −1. The value at 50 K hangs on few modes, and is the least sure.

With the heat capacity C, the mean conductivity gives the diffusivity κ/C, which sets how fast a change of temperature spreads, and the effusivity √(κC), which sets how much heat a surface takes up.

| T (K) | κ (W/(m K)) | C (MJ/(m³ K)) | Diffusivity (mm²/s) | Effusivity (W √s/(m² K)) |
| --- | --- | --- | --- | --- |
| 100 | 0.818 | 1.09 | 0.749 | 940 |
| 300 | 0.454 | 1.34 | 0.339 | 780 |
| 600 | 0.366 | 1.37 | 0.267 | 710 |

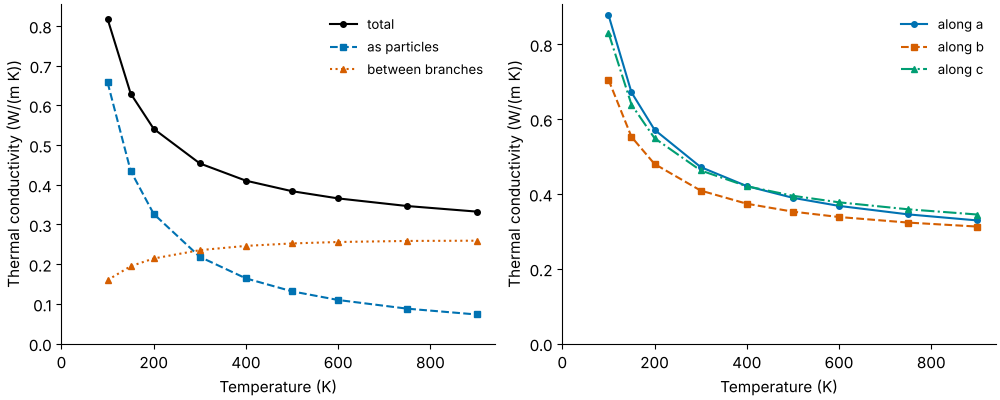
The lattice's thermal conductivity of S4, from the first run (on a mesh, with Lorentzian lines), as the mean over directions with its two parts (left), and in total along the conventional cell's axes (right).

#### Which phonons carry it

| Frequency (THz) | Particle conductivity at 300 K (mW/(m K)) |
| --- | --- |
| 0.00 to 0.47 | 42.2 |
| 0.47 to 0.95 | 72.7 |
| 0.95 to 1.42 | 34.7 |
| 1.42 to 1.90 | 18.6 |
| 1.90 to 2.37 | 9.7 |
| 2.37 to 2.85 | 8.9 |
| 2.85 to 3.32 | 8.2 |
| 3.32 to 3.79 | 7.1 |
| 3.79 to 4.27 | 3.4 |
| 4.27 to 4.74 | 0.6 |
| 4.74 to 5.22 | 0.2 |
| 5.22 to 5.69 | 0.9 |
| 5.69 to 6.16 | 0.6 |
| 6.16 to 6.64 | 1.2 |
| 6.64 to 7.11 | 2.3 |
| 7.11 to 7.59 | 3.7 |
| 7.59 to 8.06 | 0.4 |
| 8.06 to 8.54 | 0.2 |
| 8.54 to 9.01 | 1.4 |
| 9.01 to 9.48 | 1.5 |

| Mean free path up to (nm) | Share of the particle conductivity |
| --- | --- |
| 0.12 | 0.4% |
| 0.24 | 2.3% |
| 0.48 | 11.3% |
| 0.96 | 25.9% |
| 1.9 | 38.4% |
| 3.9 | 51.6% |
| 7.7 | 62.4% |
| 15 | 73.4% |
| 31 | 85.5% |

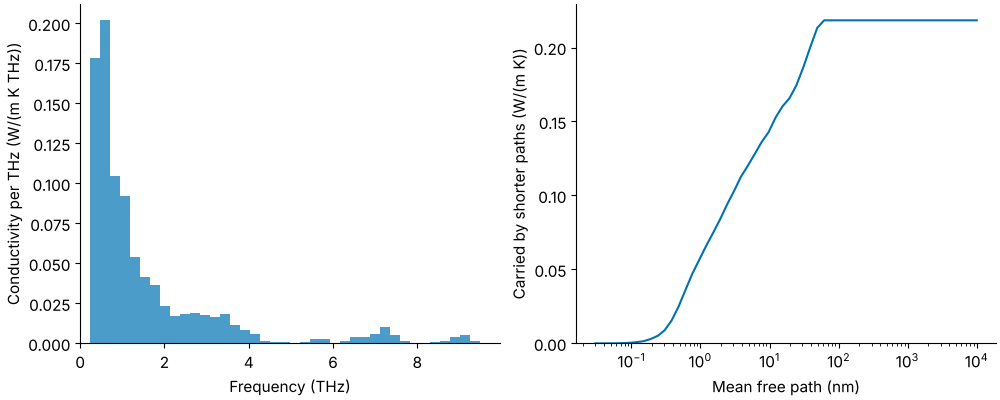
Which phonons of S4 carry the particle part of the conductivity at 300 K, by frequency (left) and accumulated over mean free path (right). Half of it comes from under 0.9 THz, and half from paths shorter than 3.4 nm.

Walls a distance L apart add a rate of about v/L to each mode. This is the mean conductivity with them, taking the terms between branches as unchanged, beside that of an isotopically pure crystal.

| T (K) | Large crystal | L = 10 nm | L = 30 nm | L = 100 nm | L = 1,000 nm | No isotopes |
| --- | --- | --- | --- | --- | --- | --- |
| 100 | 0.818 | 0.447 | 0.562 | 0.676 | 0.794 | 0.824 |
| 300 | 0.454 | 0.377 | 0.410 | 0.435 | 0.451 | 0.455 |
| 600 | 0.366 | 0.338 | 0.352 | 0.360 | 0.365 | 0.366 |

#### Convergence

At 300 K, as means over directions in W/(m K):

| Run | Wave vectors | Range of the constants (Å) | As particles | Between branches | Total |
| --- | --- | --- | --- | --- | --- |
| Main | 216 | 6.87 | 0.218 | 0.235 | 0.454 |
| Coarser mesh | 80 | 6.87 | 0.197 | 0.236 | 0.433 |
| Coarser mesh and shorter range | 80 | 5.62 | 0.203 | 0.235 | 0.438 |

The runs' differences give an error bar on the mean at 300 K. Where the finer mesh gives more, what a mesh misses is taken to go as its spacing.

| Source | Arithmetic | Change (W/(m K)) |
| --- | --- | --- |
| Mesh, carried on to an endless one | (0.454 − 0.433)/(∛(216/80) − 1) | 0.054 |
| Range of the constants | 0.438 − 0.433 | 0.005 |

The root of the sum of their squares is 0.054 W/(m K).

A finite mesh misses the longest sound waves, and relaxation times treat collisions that keep the crystal momentum as if they resisted the flow. Both tend to make the value too low, and leaving out four-phonon scattering and defects makes it too high.

### The polymorph's values

At 300 K the mean is 0.45 ± 0.05 W/(m K). That bar is the mean's alone, and covers the mesh and the range of the third-order constants, but those constants weren't tested against DFT for S4. It doesn't cover the harmonic supercell's size, four-phonon scattering, the shift of frequencies with temperature or defects, which may matter more.

At 300 K S4 conducts 0.472, 0.409 and 0.463 W/(m K) along its conventional axes a, b and c. Half of its particle part comes from mean free paths under 3.4 nm, and grains of 30 nm would bring the mean down to 0.410 W/(m K).

In S4 44% of the rms force at 600 K isn't harmonic, so its values at that temperature and above are rough. No separate long-range electric term is added to the phonons, so the splitting of longitudinal from transverse optical modes is missing at Γ and rough near it. The values are for a perfect crystal, and assume that the phase survives at each temperature.



Further known sources of error: the mesh of k-points or wave vectors.

## Inelastic neutron scattering of polymorph S4

The phonons here are calculated in the learned interatomic potential that was used for the structure search.

A neutron that creates a phonon loses that phonon's energy, so the scattering at each momentum transfer Q maps the spectrum. For one mode of angular frequency ω and eigenvector e, the strength is |Σ b·exp(−Q·U·Q/2)·(Q·e)/√m|²·(n + 1)·ħ/(2ω). Σ runs over the primitive cell's N atoms, b is the natural element's coherent scattering length in pymatgen's table, U the atom's mean square displacement, m its mass and n the mode's occupation. The dynamical matrix is taken at Q with the atoms' positions in its phases, so e already holds the phase factor through which the atoms interfere. S(Q, E) is the sum of the strengths in an energy bin, averaged over the directions of Q, and divided by N and by the bin's width. Modes under 0.1 THz are left out.

### Polymorph S4

The phonons are the learned potential's, from a supercell of 1431 atoms. In each of 40 shells of Q, 0.25 1/Å thick, 100 vectors were drawn at random. The table gives S(Q, E) in thousandths of fm² per meV and atom, averaged over ranges of Q in 1/Å. Empty rows are skipped. Below the optical modes the scattering comes from few of the vectors, and is the least sure. Warming fills the low modes, but its thermal factor also weakens every one-phonon line, so the warm spectrum can lie under the cold one at high energies.

| Energy (meV) | 20 K, Q 0 to 2 | 20 K, Q 2 to 4 | 20 K, Q 4 to 6 | 20 K, Q 6 to 8 | 20 K, Q 8 to 10 | 300 K, Q 2 to 10 |
| --- | --- | --- | --- | --- | --- | --- |
| 0.0 to 1.0 | 0.2 | 5.4 | 2.8 | 29.6 | 60.4 | 111.0 |
| 1.0 to 2.0 | 0.8 | 27.3 | 58.6 | 86.2 | 201.4 | 366.3 |
| 2.0 to 3.1 | 3.4 | 63.0 | 136.4 | 251.6 | 323.6 | 601.8 |
| 3.1 to 4.1 | 5.1 | 61.5 | 167.2 | 259.0 | 373.5 | 598.2 |
| 4.1 to 5.1 | 6.1 | 71.8 | 182.3 | 334.3 | 487.4 | 616.5 |
| 5.1 to 6.1 | 7.0 | 72.8 | 186.3 | 331.7 | 478.6 | 527.1 |
| 6.1 to 7.1 | 6.7 | 63.5 | 166.5 | 293.7 | 443.8 | 409.4 |
| 7.1 to 8.2 | 7.0 | 60.2 | 149.9 | 286.5 | 394.5 | 338.6 |
| 8.2 to 9.2 | 7.2 | 62.0 | 147.4 | 274.4 | 405.0 | 312.6 |
| 9.2 to 10.2 | 7.9 | 71.2 | 167.8 | 299.1 | 447.2 | 332.0 |
| 10.2 to 11.2 | 7.3 | 58.9 | 156.5 | 260.7 | 397.6 | 272.6 |
| 11.2 to 12.3 | 7.2 | 54.6 | 145.2 | 262.7 | 375.9 | 243.7 |
| 12.3 to 13.3 | 7.6 | 54.8 | 146.4 | 256.4 | 383.0 | 232.0 |
| 13.3 to 14.3 | 6.5 | 47.2 | 125.5 | 238.2 | 334.6 | 194.9 |
| 14.3 to 15.3 | 5.5 | 42.2 | 107.3 | 193.2 | 300.8 | 161.0 |
| 15.3 to 16.3 | 4.6 | 30.3 | 78.7 | 147.2 | 220.4 | 114.7 |
| 16.3 to 17.4 | 4.3 | 26.5 | 72.9 | 136.6 | 205.0 | 103.5 |
| 17.4 to 18.4 | 3.5 | 18.7 | 51.5 | 92.0 | 149.9 | 69.8 |
| 18.4 to 19.4 | 2.6 | 14.2 | 38.8 | 71.7 | 112.2 | 50.7 |
| 19.4 to 20.4 | 1.8 | 11.5 | 29.8 | 49.7 | 78.5 | 35.7 |
| 21.4 to 22.5 | 2.4 | 11.1 | 27.4 | 50.8 | 75.4 | 33.8 |
| 22.5 to 23.5 | 1.3 | 7.5 | 17.1 | 32.5 | 49.9 | 21.0 |
| 23.5 to 24.5 | 0.3 | 1.7 | 4.3 | 5.7 | 13.1 | 4.7 |
| 24.5 to 25.5 | 0.1 | 1.1 | 2.8 | 4.2 | 9.6 | 3.3 |
| 25.5 to 26.6 | 2.2 | 11.5 | 28.2 | 50.2 | 75.3 | 32.2 |
| 26.6 to 27.6 | 2.2 | 12.2 | 29.9 | 56.6 | 91.3 | 35.7 |
| 27.6 to 28.6 | 2.1 | 10.7 | 29.2 | 47.2 | 66.6 | 29.2 |
| 28.6 to 29.6 | 1.5 | 9.3 | 22.7 | 40.3 | 55.9 | 23.5 |
| 29.6 to 30.6 | 1.2 | 5.2 | 14.6 | 28.5 | 41.1 | 15.7 |
| 30.6 to 31.7 | 0.4 | 1.9 | 4.8 | 7.6 | 14.7 | 5.0 |
| 31.7 to 32.7 | 0.1 | 0.3 | 0.9 | 2.3 | 2.4 | 1.0 |
| 34.7 to 35.7 | 2.1 | 10.2 | 27.0 | 46.3 | 69.5 | 25.0 |
| 35.7 to 36.8 | 2.4 | 10.5 | 27.5 | 49.6 | 77.3 | 27.2 |
| 36.8 to 37.8 | 1.0 | 3.9 | 12.2 | 25.1 | 29.5 | 11.8 |
| 37.8 to 38.8 | 0.3 | 1.7 | 3.5 | 8.0 | 8.4 | 3.6 |
| 38.8 to 39.8 | 0.0 | 0.1 | 0.3 | 0.4 | 1.3 | 0.3 |

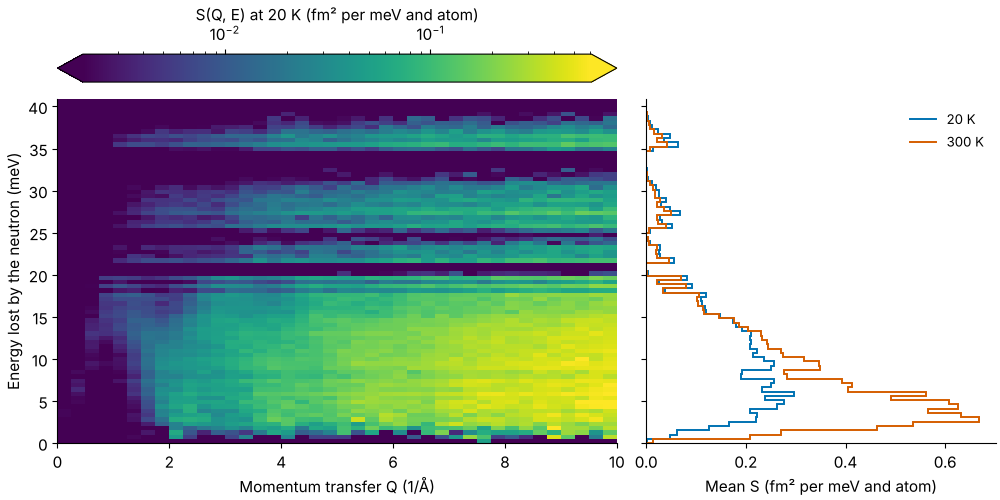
The coherent one-phonon scattering by a powder of S4 at 20 K (left, on a logarithmic scale), and its mean over Q from 2 to 10 1/Å at two temperatures (right). The speckle comes from sampling 100 vectors in each shell of Q.

These are the peaks of the mean spectrum at 20 K. A peak is a bin, 0.51 meV wide, that stands over three combined standard errors above the dip between it and any higher one. The search starts after the first bin that lies wholly above 0.1 THz, and at most the ten highest are listed.

| Energy (meV) | THz | S (fm² per meV and atom) | Standard error of S over ten batches of directions |
| --- | --- | --- | --- |
| 4.9 | 1.17 | 0.2757 | ±0.0057 |
| 5.9 | 1.42 | 0.2968 | ±0.0044 |
| 9.4 | 2.28 | 0.2561 | ±0.0034 |
| 18.6 | 4.51 | 0.0929 | ±0.0025 |
| 19.7 | 4.75 | 0.0821 | ±0.0023 |
| 21.7 | 5.25 | 0.0551 | ±0.0026 |
| 25.8 | 6.24 | 0.0515 | ±0.0027 |
| 27.3 | 6.61 | 0.0675 | ±0.0016 |
| 35.5 | 8.58 | 0.0638 | ±0.0023 |
| 36.5 | 8.83 | 0.0474 | ±0.0017 |

### Limits

As a test, six supercells were drawn from the harmonic phonons' own distribution of displacements, with zero-point motion. This is the rms force that the harmonic constants miss in them, as a share of the whole, at the first of 100, 300 and 600 K where it passes 40%. The test's supercell is smaller than the phonons', and has harmonic constants of its own. A large share need not shift an element's mean frequency much.

| T (K) | All atoms of S4 | Mg | Br | Ba |
| --- | --- | --- | --- | --- |
| 600 | 44% | 48% | 41% | 49% |

The bars cover the sampling alone. Incoherent scattering, absorption, scattering by several phonons and the modes' widths are left out, as is which Q and E an instrument can reach. In S4 44% of the rms force at 600 K isn't harmonic, so its values at that temperature and above are rough. No separate long-range electric term is added to the phonons, so the splitting of longitudinal from transverse optical modes is missing at Γ and rough near it.

## Powder patterns and thermal motion of polymorph S4

DFT here is VASP in r²SCAN+rVV10.

The phonons here are calculated in the learned interatomic potential that was used for the structure search.

A powder pattern is how a laboratory would recognise the phase. The lines' places follow from the cell by Bragg's law, λ = 2d sin θ, and their strengths from the structure factor F = Σ f·exp(−2π² g·U·g)·exp(2πi g·r), summed over the atoms. Here g is the reciprocal vector of length 1/d, r an atom's place, U its tensor of mean square displacements, and f its scattering strength. For X-rays f starts at the atomic number and falls with sin θ/λ, and for neutrons it's a fixed length, which doesn't grow with the atomic number. Both come from standard tables for neutral, natural atoms. The wavelength is set to λ = 1.5406 Å (copper Kα₁) throughout.

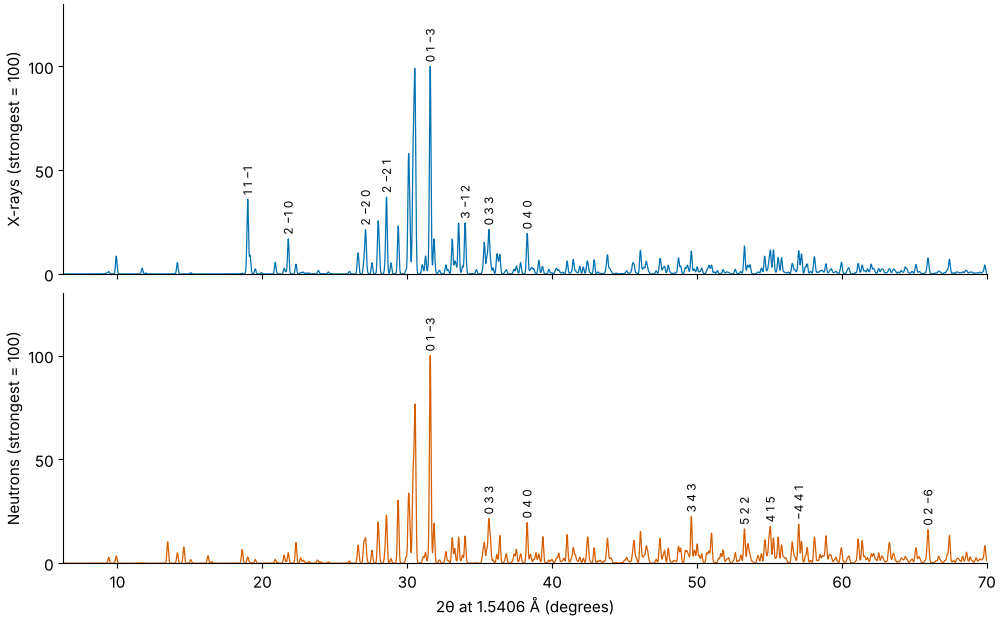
The calculated powder pattern of S4, for X-rays (top) and neutrons (bottom). Lines are given a full width of 0.12°, and some strong peaks are labelled, in the conventional cell of S4, by the reflection that adds the most at their top.

### Polymorph S4

DFT's static cell, in P-1, has a = 9.069, b = 9.568 and c = 9.947 Å, with α = 77.6°, β = 77.0° and γ = 89.0°. The thermal strain comes from the learned potential's phonons in twelve strained cells. To first order it is the elastic compliance times Σ E·γ/V, where E is a mode's energy with its zero-point part, γ its Grüneisen tensor and V the volume. At 300 K that gives 0.93%, 0.62% and 0.71% along a, b and c. The cell then has a = 9.153, b = 9.627 and c = 10.017 Å, with α = 77.7°, β = 77.0° and γ = 88.9°, which is 2.3% larger in volume. The fractional coordinates are left as DFT's.

#### Thermal motion

An atom of mass m has U = Σ E·e·e*/(m·ω²), averaged over the mesh's wave vectors and summed over the branches, where E is a mode's energy with its zero-point part and e the atom's part of its eigenvector. These come from the learned potential's harmonic phonons, on a mesh of 8×8×8. A finite mesh misses a little of the longest waves' motion. At 300 K the distinct sites have the following, in Å², with B = 8π²U for the mean.

| Element and Wyckoff letter | x | y | z | Least U | Middle | Greatest | Mean U | B |
| --- | --- | --- | --- | --- | --- | --- | --- | --- |
| Mg i | 0.4407 | 0.0110 | 0.6880 | 0.0150 | 0.0165 | 0.0183 | 0.0166 | 1.31 |
| Mg i | 0.3067 | 0.7201 | 0.2296 | 0.0167 | 0.0169 | 0.0209 | 0.0181 | 1.43 |
| Br i | 0.3395 | 0.8346 | 0.9420 | 0.0120 | 0.0199 | 0.0277 | 0.0199 | 1.57 |
| Br i | 0.0548 | 0.3095 | 0.1046 | 0.0166 | 0.0175 | 0.0208 | 0.0183 | 1.44 |
| Br i | 0.0162 | 0.6908 | 0.2360 | 0.0156 | 0.0170 | 0.0249 | 0.0192 | 1.51 |
| Br i | 0.2261 | 0.5804 | 0.5048 | 0.0145 | 0.0195 | 0.0262 | 0.0200 | 1.58 |
| Br i | 0.5153 | 0.8000 | 0.5624 | 0.0151 | 0.0166 | 0.0177 | 0.0165 | 1.30 |
| Br i | 0.3683 | 0.4726 | 0.1670 | 0.0152 | 0.0167 | 0.0185 | 0.0168 | 1.33 |
| Br i | 0.7242 | 0.0195 | 0.7273 | 0.0145 | 0.0178 | 0.0328 | 0.0217 | 1.71 |
| Br i | 0.8449 | 0.0167 | 0.3414 | 0.0145 | 0.0186 | 0.0281 | 0.0204 | 1.61 |
| Br i | 0.3922 | 0.2293 | 0.8093 | 0.0127 | 0.0187 | 0.0377 | 0.0230 | 1.82 |
| Ba i | 0.8852 | 0.7315 | 0.5730 | 0.0147 | 0.0185 | 0.0284 | 0.0205 | 1.62 |
| Ba i | 0.7342 | 0.4576 | 0.1600 | 0.0148 | 0.0195 | 0.0224 | 0.0189 | 1.49 |
| Ba a | 0.0000 | 0.0000 | 0.0000 | 0.0155 | 0.0183 | 0.0767 | 0.0368 | 2.90 |

| T (K) | Mean U of Mg | Mean U of Br | Mean U of Ba |
| --- | --- | --- | --- |
| 0 | 0.0039 | 0.0026 | 0.0022 |
| 100 | 0.0070 | 0.0069 | 0.0080 |
| 200 | 0.0120 | 0.0132 | 0.0155 |
| 300 | 0.0174 | 0.0195 | 0.0231 |
| 400 | 0.0229 | 0.0259 | 0.0308 |
| 600 | 0.0339 | 0.0388 | 0.0461 |
| 900 | 0.0507 | 0.0582 | 0.0691 |

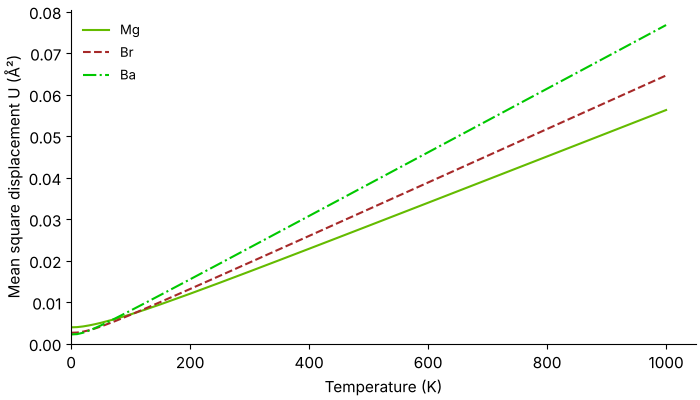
The harmonic mean square displacement along one direction in S4, averaged over directions and over each element's atoms. What remains at 0 K is zero-point motion.

#### The strongest X-ray line, worked through

For 0 1 −3, d = 2.8306 Å, so 2θ = 31.58° and sin θ/λ = 0.1766 per Å. Each element's sum is over its atoms in the calculated cell of 27, and holds their phases and thermal factors.

| Element | f (electrons) | Sum, real part | Imaginary part |
| --- | --- | --- | --- |
| Mg | 9.06 | 3.681 | 0.000 |
| Br | 28.82 | 14.349 | 0.000 |
| Ba | 46.11 | 4.755 | 0.000 |

Adding f times each sum gives |F| = 666.1 electrons. The line's strength is |F|² times the number of equivalent reflections, 2, times the Lorentz and polarisation factor (1 + cos²2θ)/(sin²θ·cos θ) = 24.2. Neutrons have the same form without the factor 1 + cos²2θ.

#### Lines

From 2θ = 3.1° to 70°, 308 distinct reflections reach 1% of the strongest for X-rays or for neutrons. These are the 150 strongest. Reflections that overlap are listed apart.

| h k l | d (Å) | 2θ (°) | Equivalents | X-ray F (electrons) | X-ray strength (strongest = 100) | Neutron F (fm) | Neutron strength (strongest = 100) |
| --- | --- | --- | --- | --- | --- | --- | --- |
| 0 1 0 | 9.4001 | 9.40 | 2 | 20.8 | 1.2 | 7.5 | 3.0 |
| 1 0 0 | 8.9122 | 9.92 | 2 | 60.4 | 9.0 | 8.9 | 3.8 |
| 1 −1 0 | 6.5693 | 13.47 | 2 | 2.7 | 0.0 | 20.5 | 11.0 |
| 1 1 1 | 6.2614 | 14.13 | 2 | 69.0 | 5.7 | 14.9 | 5.3 |
| 0 1 −1 | 6.0714 | 14.58 | 2 | 9.4 | 0.1 | 19.3 | 8.3 |
| 1 −1 1 | 5.4522 | 16.24 | 2 | 5.2 | 0.0 | 14.6 | 3.8 |
| 0 0 2 | 4.7652 | 18.61 | 2 | 20.6 | 0.3 | 22.5 | 7.0 |
| 0 1 2 | 4.6751 | 18.97 | 2 | 68.9 | 3.1 | 2.9 | 0.1 |
| 1 1 −1 | 4.6728 | 18.98 | 2 | 165.8 | 18.1 | 10.5 | 1.5 |
| 1 0 2 | 4.6655 | 19.01 | 2 | 166.6 | 18.2 | 11.6 | 1.8 |
| 0 2 1 | 4.6287 | 19.16 | 2 | 119.1 | 9.1 | 5.5 | 0.4 |
| 1 2 1 | 4.2489 | 20.89 | 2 | 103.7 | 5.8 | 13.1 | 1.9 |
| 2 1 1 | 4.1285 | 21.51 | 2 | 73.9 | 2.8 | 19.8 | 4.1 |
| 2 −1 0 | 4.0755 | 21.79 | 2 | 189.1 | 17.7 | 22.9 | 5.3 |
| −1 2 1 | 3.9798 | 22.32 | 2 | 102.0 | 4.9 | 33.0 | 10.6 |
| 2 2 1 | 3.3465 | 26.62 | 2 | 164.9 | 8.8 | 32.4 | 7.3 |
| −1 2 2 | 3.2986 | 27.01 | 2 | 134.6 | 5.7 | 38.7 | 10.0 |
| 2 −2 0 | 3.2847 | 27.13 | 2 | 249.2 | 19.4 | 40.6 | 11.0 |
| 1 0 3 | 3.2335 | 27.56 | 2 | 136.0 | 5.6 | 31.8 | 6.6 |
| 0 3 1 | 3.1869 | 27.97 | 2 | 151.0 | 6.7 | 36.2 | 8.3 |
| 2 2 0 | 3.1851 | 27.99 | 2 | 244.6 | 17.5 | 42.9 | 11.6 |
| 0 0 3 | 3.1768 | 28.07 | 2 | 170.1 | 8.4 | 27.9 | 4.8 |
| 0 3 0 | 3.1334 | 28.46 | 2 | 70.6 | 1.4 | 24.1 | 3.5 |
| 2 −2 1 | 3.1218 | 28.57 | 2 | 368.2 | 37.9 | 62.4 | 23.5 |
| −2 2 1 | 3.0893 | 28.88 | 2 | 142.7 | 5.6 | 19.7 | 2.3 |
| 3 0 1 | 3.0388 | 29.37 | 2 | 258.5 | 17.6 | 70.4 | 28.4 |
| 0 2 −2 | 3.0357 | 29.40 | 2 | 165.1 | 7.2 | 27.7 | 4.4 |
| 1 −3 0 | 2.9849 | 29.91 | 2 | 82.4 | 1.7 | 23.3 | 3.0 |
| 3 0 0 | 2.9707 | 30.06 | 2 | 125.1 | 3.9 | 29.7 | 4.8 |
| 1 2 3 | 2.9673 | 30.09 | 2 | 453.0 | 51.3 | 70.6 | 27.3 |
| −1 3 1 | 2.9593 | 30.18 | 2 | 290.7 | 21.0 | 54.9 | 16.4 |
| 0 2 3 | 2.9419 | 30.36 | 2 | 92.4 | 2.1 | 29.9 | 4.8 |
| 2 1 3 | 2.9390 | 30.39 | 2 | 283.4 | 19.7 | 51.9 | 14.5 |
| 2 0 −2 | 2.9390 | 30.39 | 2 | 121.0 | 3.6 | 21.4 | 2.5 |
| −2 1 2 | 2.9359 | 30.42 | 2 | 385.1 | 36.2 | 67.8 | 24.7 |
| 1 3 0 | 2.9279 | 30.51 | 2 | 506.2 | 62.2 | 82.5 | 36.3 |
| 3 1 1 | 2.9234 | 30.56 | 2 | 367.1 | 32.6 | 76.0 | 30.7 |
| 0 3 2 | 2.9225 | 30.56 | 2 | 257.5 | 16.0 | 65.6 | 22.9 |
| 1 −1 3 | 2.8792 | 31.04 | 2 | 137.9 | 4.4 | 11.4 | 0.7 |
| 1 3 2 | 2.8725 | 31.11 | 2 | 50.3 | 0.6 | 24.1 | 3.0 |
| 3 −1 0 | 2.8581 | 31.27 | 2 | 171.6 | 6.8 | 25.3 | 3.3 |
| −1 1 3 | 2.8411 | 31.46 | 2 | 116.5 | 3.1 | 25.2 | 3.2 |
| 0 1 −3 | 2.8306 | 31.58 | 2 | 666.1 | 100.0 | 141.4 | 100.0 |
| 3 0 2 | 2.8252 | 31.64 | 2 | 197.9 | 8.8 | 50.6 | 12.8 |
| 3 1 0 | 2.8079 | 31.84 | 2 | 279.8 | 17.3 | 63.8 | 20.1 |
| 1 2 −2 | 2.7393 | 32.66 | 2 | 147.7 | 4.6 | 35.5 | 5.9 |
| 2 2 3 | 2.7038 | 33.10 | 2 | 293.3 | 17.5 | 53.3 | 13.0 |
| −1 3 2 | 2.6904 | 33.27 | 2 | 162.8 | 5.3 | 36.9 | 6.2 |
| −2 2 2 | 2.6832 | 33.37 | 2 | 136.4 | 3.7 | 12.6 | 0.7 |
| 3 0 −1 | 2.6693 | 33.55 | 2 | 359.5 | 25.6 | 54.5 | 13.3 |
| 2 3 1 | 2.6486 | 33.82 | 2 | 142.7 | 4.0 | 30.1 | 4.0 |
| 3 −1 2 | 2.6352 | 33.99 | 2 | 361.2 | 25.1 | 56.0 | 13.7 |
| 3 −2 0 | 2.5469 | 35.21 | 2 | 78.7 | 1.1 | 33.7 | 4.7 |
| −2 3 1 | 2.5392 | 35.32 | 2 | 297.4 | 15.6 | 50.0 | 10.2 |
| 2 3 0 | 2.5268 | 35.50 | 2 | 189.3 | 6.3 | 30.9 | 3.8 |
| 0 3 3 | 2.5180 | 35.63 | 2 | 351.6 | 21.4 | 73.2 | 21.4 |
| 3 1 −1 | 2.5104 | 35.74 | 2 | 193.7 | 6.5 | 54.6 | 11.9 |
| 1 1 4 | 2.4983 | 35.92 | 2 | 135.5 | 3.1 | 20.7 | 1.7 |
| 2 −3 1 | 2.4805 | 36.18 | 2 | 219.4 | 8.1 | 33.8 | 4.4 |
| 3 0 3 | 2.4670 | 36.39 | 2 | 239.7 | 9.5 | 60.8 | 14.2 |
| 1 −2 3 | 2.4379 | 36.84 | 2 | 55.9 | 0.5 | 34.8 | 4.5 |
| 1 −3 2 | 2.3946 | 37.53 | 2 | 134.9 | 2.8 | 43.6 | 6.9 |
| −2 1 3 | 2.3773 | 37.81 | 2 | 171.1 | 4.5 | 28.8 | 3.0 |
| 0 4 0 | 2.3500 | 38.27 | 2 | 327.5 | 15.9 | 71.9 | 18.1 |
| 2 0 −3 | 2.3472 | 38.32 | 2 | 204.4 | 6.2 | 32.2 | 3.6 |
| 0 4 2 | 2.3144 | 38.88 | 2 | 37.9 | 0.2 | 39.5 | 5.3 |
| 2 −2 3 | 2.3031 | 39.08 | 2 | 215.3 | 6.6 | 36.5 | 4.5 |
| 4 0 1 | 2.2877 | 39.35 | 2 | 113.5 | 1.8 | 62.1 | 12.9 |
| −1 1 4 | 2.2278 | 40.46 | 2 | 107.0 | 1.5 | 38.4 | 4.7 |
| −1 4 2 | 2.1978 | 41.04 | 2 | 214.1 | 5.8 | 66.6 | 13.7 |
| −3 2 2 | 2.1767 | 41.45 | 2 | 201.9 | 5.1 | 36.7 | 4.1 |
| 0 4 −1 | 2.1755 | 41.47 | 2 | 137.8 | 2.4 | 36.3 | 4.0 |
| 3 1 −2 | 2.1691 | 41.60 | 2 | 110.0 | 1.5 | 36.8 | 4.1 |
| −1 2 4 | 2.1541 | 41.90 | 2 | 174.1 | 3.7 | 29.9 | 2.7 |
| 3 −3 1 | 2.1421 | 42.15 | 2 | 171.4 | 3.5 | 29.3 | 2.5 |
| 0 3 4 | 2.1301 | 42.40 | 2 | 135.6 | 2.2 | 36.2 | 3.8 |
| 4 −1 2 | 2.1286 | 42.43 | 2 | 165.5 | 3.2 | 34.4 | 3.5 |
| −3 3 1 | 2.1263 | 42.48 | 2 | 142.5 | 2.4 | 55.9 | 9.1 |
| 3 0 4 | 2.1066 | 42.90 | 2 | 234.3 | 6.3 | 48.4 | 6.7 |
| 4 2 2 | 2.0643 | 43.82 | 2 | 281.9 | 8.7 | 65.7 | 11.9 |
| 4 2 0 | 1.9897 | 45.55 | 2 | 193.8 | 3.8 | 28.6 | 2.1 |
| 3 −1 4 | 1.9855 | 45.66 | 2 | 201.6 | 4.1 | 64.3 | 10.6 |
| 3 2 −2 | 1.9676 | 46.09 | 2 | 313.7 | 9.6 | 75.8 | 14.5 |
| 1 −4 2 | 1.9518 | 46.49 | 2 | 235.7 | 5.3 | 52.7 | 6.9 |
| 0 4 −2 | 1.9480 | 46.59 | 2 | 152.4 | 2.2 | 45.6 | 5.2 |
| 0 2 5 | 1.9157 | 47.42 | 2 | 204.0 | 3.8 | 63.6 | 9.7 |
| −2 2 4 | 1.9133 | 47.48 | 2 | 243.6 | 5.4 | 44.9 | 4.8 |
| 1 3 −3 | 1.9070 | 47.65 | 2 | 154.9 | 2.2 | 36.7 | 3.2 |
| 3 3 4 | 1.9028 | 47.76 | 2 | 196.4 | 3.5 | 50.5 | 6.1 |
| 3 4 1 | 1.8933 | 48.02 | 2 | 190.7 | 3.2 | 49.2 | 5.7 |
| 2 −4 2 | 1.8678 | 48.71 | 2 | 284.9 | 7.0 | 54.6 | 6.8 |
| 3 1 −3 | 1.8620 | 48.87 | 2 | 206.5 | 3.6 | 57.0 | 7.4 |
| 1 −5 0 | 1.8511 | 49.18 | 2 | 145.7 | 1.8 | 42.5 | 4.1 |
| 1 3 5 | 1.8470 | 49.30 | 2 | 56.7 | 0.3 | 38.3 | 3.3 |
| 3 4 3 | 1.8362 | 49.61 | 2 | 371.9 | 11.4 | 103.4 | 23.9 |
| −1 1 5 | 1.8223 | 50.01 | 2 | 209.9 | 3.6 | 65.8 | 9.5 |
| 3 −3 3 | 1.8174 | 50.16 | 2 | 90.0 | 0.7 | 39.4 | 3.4 |
| 3 −2 4 | 1.8119 | 50.32 | 2 | 171.9 | 2.4 | 44.6 | 4.3 |
| −1 2 5 | 1.7951 | 50.82 | 2 | 150.6 | 1.8 | 40.5 | 3.5 |
| 4 1 −2 | 1.7900 | 50.98 | 2 | 40.4 | 0.1 | 42.8 | 3.9 |
| −4 3 1 | 1.7890 | 51.01 | 2 | 224.2 | 3.9 | 73.1 | 11.4 |
| 4 −1 4 | 1.7686 | 51.64 | 2 | 60.0 | 0.3 | 48.2 | 4.9 |
| 1 −5 1 | 1.7636 | 51.80 | 2 | 167.5 | 2.1 | 56.9 | 6.7 |
| 1 −4 3 | 1.7371 | 52.65 | 2 | 156.0 | 1.8 | 49.4 | 4.9 |
| 3 4 4 | 1.7190 | 53.25 | 2 | 202.6 | 2.9 | 54.0 | 5.8 |
| 5 2 2 | 1.7181 | 53.28 | 2 | 313.6 | 6.9 | 56.2 | 6.3 |
| 3 2 −3 | 1.7176 | 53.29 | 2 | 194.6 | 2.7 | 48.1 | 4.6 |
| 2 4 −2 | 1.7121 | 53.48 | 2 | 206.0 | 3.0 | 53.0 | 5.5 |
| −1 3 5 | 1.7095 | 53.56 | 2 | 141.5 | 1.4 | 51.0 | 5.1 |
| −2 5 2 | 1.7067 | 53.66 | 2 | 250.0 | 4.3 | 37.4 | 2.7 |
| 5 −2 0 | 1.6839 | 54.45 | 2 | 166.8 | 1.9 | 39.7 | 3.0 |
| −5 1 1 | 1.6776 | 54.67 | 2 | 359.3 | 8.6 | 69.6 | 9.2 |
| −3 2 4 | 1.6759 | 54.73 | 2 | 95.2 | 0.6 | 45.3 | 3.9 |
| 4 3 −1 | 1.6692 | 54.97 | 2 | 286.5 | 5.4 | 73.8 | 10.3 |
| 4 1 5 | 1.6665 | 55.06 | 2 | 265.9 | 4.6 | 67.6 | 8.6 |
| 1 1 6 | 1.6664 | 55.07 | 2 | 262.3 | 4.5 | 44.3 | 3.7 |
| 0 4 5 | 1.6660 | 55.08 | 2 | 180.8 | 2.1 | 50.8 | 4.9 |
| 5 −2 2 | 1.6610 | 55.26 | 2 | 376.9 | 9.2 | 75.1 | 10.5 |
| 0 5 4 | 1.6597 | 55.31 | 2 | 242.2 | 3.8 | 41.7 | 3.3 |
| 2 1 6 | 1.6517 | 55.60 | 2 | 349.7 | 7.8 | 82.3 | 12.6 |
| 1 4 −3 | 1.6454 | 55.83 | 2 | 341.0 | 7.3 | 64.5 | 7.7 |
| 3 5 1 | 1.6260 | 56.56 | 2 | 233.8 | 3.4 | 67.2 | 8.1 |
| −4 4 1 | 1.6139 | 57.02 | 2 | 364.9 | 8.0 | 90.5 | 14.6 |
| 0 2 6 | 1.6138 | 57.02 | 2 | 223.9 | 3.0 | 49.8 | 4.4 |
| 3 5 3 | 1.6091 | 57.20 | 2 | 245.4 | 3.6 | 43.8 | 3.4 |
| 3 1 −4 | 1.6089 | 57.21 | 2 | 321.6 | 6.2 | 63.5 | 7.1 |
| 0 6 1 | 1.6021 | 57.48 | 2 | 239.9 | 3.4 | 41.3 | 3.0 |
| −3 3 4 | 1.5988 | 57.60 | 2 | 287.4 | 4.9 | 66.8 | 7.8 |
| 3 −2 5 | 1.5866 | 58.09 | 2 | 338.1 | 6.6 | 71.0 | 8.7 |
| 5 3 1 | 1.5860 | 58.11 | 2 | 143.1 | 1.2 | 41.2 | 2.9 |
| 3 5 0 | 1.5670 | 58.89 | 2 | 281.9 | 4.5 | 82.5 | 11.5 |
| 4 −4 2 | 1.5609 | 59.14 | 2 | 114.2 | 0.7 | 44.0 | 3.3 |
| 0 3 6 | 1.5584 | 59.25 | 2 | 167.0 | 1.5 | 44.5 | 3.3 |
| 0 6 3 | 1.5429 | 59.90 | 2 | 173.2 | 1.6 | 46.8 | 3.6 |
| 1 6 3 | 1.5411 | 59.98 | 2 | 308.0 | 5.1 | 59.5 | 5.8 |
| 3 3 6 | 1.5153 | 61.11 | 2 | 259.5 | 3.5 | 79.8 | 10.2 |
| 6 1 2 | 1.5088 | 61.40 | 2 | 261.4 | 3.5 | 77.8 | 9.6 |
| 5 1 5 | 1.4950 | 62.03 | 2 | 265.5 | 3.5 | 49.4 | 3.8 |
| 4 0 −4 | 1.4695 | 63.23 | 2 | 140.8 | 0.9 | 44.3 | 3.0 |
| −4 2 4 | 1.4680 | 63.30 | 2 | 191.0 | 1.7 | 67.3 | 6.9 |
| 5 −3 3 | 1.4622 | 63.58 | 2 | 204.0 | 2.0 | 51.7 | 4.0 |
| 3 4 6 | 1.4313 | 65.12 | 2 | 299.9 | 4.0 | 65.3 | 6.2 |
| −4 3 4 | 1.4163 | 65.89 | 2 | 256.1 | 2.9 | 64.3 | 5.9 |
| 0 2 −6 | 1.4153 | 65.95 | 2 | 345.8 | 5.2 | 91.0 | 11.9 |
| 0 6 −2 | 1.4015 | 66.68 | 2 | 167.2 | 1.2 | 46.5 | 3.1 |
| 6 1 −1 | 1.3910 | 67.25 | 2 | 195.5 | 1.6 | 48.6 | 3.3 |
| 4 −5 2 | 1.3881 | 67.41 | 2 | 336.4 | 4.7 | 89.3 | 11.1 |
| 1 5 6 | 1.3875 | 67.44 | 2 | 241.5 | 2.4 | 46.2 | 3.0 |
| 0 6 5 | 1.3626 | 68.85 | 2 | 132.2 | 0.7 | 47.2 | 3.0 |
| −2 6 4 | 1.3452 | 69.87 | 2 | 267.4 | 2.8 | 63.8 | 5.4 |

### Limits

As a test, six supercells were drawn from the harmonic phonons' own distribution of displacements, with zero-point motion. This is the rms force that the harmonic constants miss in them, as a share of the whole, at the first of 100, 300 and 600 K where it passes 40%. The test's supercell is smaller than the phonons', and has harmonic constants of its own. A large share need not shift an element's mean frequency much.

| T (K) | All atoms of S4 | Mg | Br | Ba |
| --- | --- | --- | --- | --- |
| 600 | 44% | 48% | 41% | 49% |

Texture, absorption, anomalous scattering and diffuse scattering are left out. In S4 44% of the rms force at 600 K isn't harmonic, so its values at that temperature and above are rough. No separate long-range electric term is added to the phonons, so the splitting of longitudinal from transverse optical modes is missing at Γ and rough near it.

## Local structure and the atoms' vibrations of polymorph S4

The phonons here are calculated in the learned interatomic potential that was used for the structure search.

Total scattering and X-ray absorption fine structure see distances between atoms, blurred by vibration. Neighbours tend to move together, so the blur is less than their separate motions would give. For two atoms joined by the unit vector d, the mean square relative displacement is σ² = d·U₁·d + d·U₂·d − 2⟨(d·u₁)(d·u₂)⟩, where U is an atom's own mean square displacement and the last term is summed over all the phonons with their phases.

### Polymorph S4

The phonons are the learned potential's, from a supercell of 1431 atoms and a mesh of 8×8×8 wave vectors. Distances are those of its static structure, with no thermal expansion.

#### Near contacts

Each row is a set of contacts that symmetry makes equal, in the first shell of its two elements. Two elements are listed if their shortest distance is within 1.25 times the larger of their nearest-neighbour distances. A shell ends at the widest gap in their distances that begins within 1.35 times the shortest. σ² is in Å². The last column is the share of the two atoms' separate motion at 300 K that their moving together removes.

| Pair | Length (Å) | In the primitive cell | σ² at 20 K | σ² at 100 K | σ² at 200 K | σ² at 300 K | σ² at 450 K | σ² at 600 K | Correlation |
| --- | --- | --- | --- | --- | --- | --- | --- | --- | --- |
| Mg–Br | 2.586 | 2 | 0.0037 | 0.0044 | 0.0062 | 0.0084 | 0.0121 | 0.0158 | 75% |
| Mg–Br | 2.587 | 2 | 0.0037 | 0.0043 | 0.0061 | 0.0083 | 0.0119 | 0.0156 | 73% |
| Mg–Br | 2.601 | 2 | 0.0038 | 0.0044 | 0.0063 | 0.0087 | 0.0124 | 0.0163 | 70% |
| Mg–Br | 2.602 | 2 | 0.0039 | 0.0047 | 0.0069 | 0.0095 | 0.0136 | 0.0179 | 71% |
| Mg–Br | 2.630 | 2 | 0.0043 | 0.0052 | 0.0076 | 0.0106 | 0.0153 | 0.0201 | 69% |
| Mg–Br | 2.679 | 2 | 0.0048 | 0.0062 | 0.0097 | 0.0137 | 0.0200 | 0.0264 | 62% |
| Mg–Br | 2.681 | 2 | 0.0048 | 0.0060 | 0.0092 | 0.0130 | 0.0189 | 0.0249 | 55% |
| Mg–Br | 2.683 | 2 | 0.0050 | 0.0065 | 0.0103 | 0.0146 | 0.0214 | 0.0282 | 62% |
| Mg–Br | 2.691 | 2 | 0.0049 | 0.0062 | 0.0096 | 0.0136 | 0.0198 | 0.0261 | 58% |
| Mg–Br | 2.697 | 2 | 0.0049 | 0.0068 | 0.0108 | 0.0153 | 0.0224 | 0.0296 | 58% |
| Mg–Br | 2.710 | 2 | 0.0054 | 0.0070 | 0.0111 | 0.0157 | 0.0230 | 0.0303 | 55% |
| Mg–Br | 2.779 | 2 | 0.0060 | 0.0086 | 0.0143 | 0.0206 | 0.0303 | 0.0401 | 38% |
| Ba–Br | 3.188 | 2 | 0.0028 | 0.0043 | 0.0075 | 0.0108 | 0.0161 | 0.0213 | 68% |
| Ba–Br | 3.225 | 2 | 0.0029 | 0.0045 | 0.0080 | 0.0116 | 0.0172 | 0.0228 | 67% |
| Ba–Br | 3.226 | 2 | 0.0028 | 0.0046 | 0.0080 | 0.0117 | 0.0173 | 0.0229 | 62% |
| Ba–Br | 3.279 | 2 | 0.0032 | 0.0053 | 0.0095 | 0.0140 | 0.0208 | 0.0276 | 64% |
| Ba–Br | 3.279 | 2 | 0.0033 | 0.0058 | 0.0104 | 0.0153 | 0.0227 | 0.0302 | 62% |
| Ba–Br | 3.284 | 2 | 0.0031 | 0.0051 | 0.0092 | 0.0134 | 0.0199 | 0.0264 | 60% |
| Ba–Br | 3.288 | 2 | 0.0032 | 0.0053 | 0.0094 | 0.0138 | 0.0205 | 0.0272 | 60% |
| Ba–Br | 3.310 | 2 | 0.0033 | 0.0057 | 0.0103 | 0.0152 | 0.0226 | 0.0300 | 55% |
| Ba–Br | 3.351 | 2 | 0.0038 | 0.0072 | 0.0132 | 0.0194 | 0.0289 | 0.0385 | 56% |
| Ba–Br | 3.356 | 2 | 0.0036 | 0.0067 | 0.0124 | 0.0182 | 0.0271 | 0.0360 | 48% |
| Ba–Br | 3.359 | 2 | 0.0037 | 0.0070 | 0.0129 | 0.0189 | 0.0282 | 0.0375 | 50% |
| Ba–Br | 3.376 | 2 | 0.0037 | 0.0071 | 0.0130 | 0.0192 | 0.0286 | 0.0380 | 45% |
| Ba–Br | 3.391 | 2 | 0.0039 | 0.0077 | 0.0143 | 0.0211 | 0.0314 | 0.0418 | 41% |
| Ba–Br | 3.395 | 2 | 0.0037 | 0.0071 | 0.0130 | 0.0191 | 0.0285 | 0.0378 | 48% |
| Ba–Br | 3.396 | 2 | 0.0041 | 0.0083 | 0.0155 | 0.0230 | 0.0342 | 0.0455 | 64% |
| Ba–Br | 3.410 | 2 | 0.0045 | 0.0103 | 0.0195 | 0.0289 | 0.0431 | 0.0573 | 49% |
| Ba–Br | 3.447 | 2 | 0.0045 | 0.0100 | 0.0189 | 0.0281 | 0.0419 | 0.0557 | 43% |
| Ba–Br | 3.481 | 2 | 0.0045 | 0.0099 | 0.0187 | 0.0278 | 0.0414 | 0.0551 | 27% |
| Ba–Br | 3.548 | 2 | 0.0045 | 0.0107 | 0.0203 | 0.0301 | 0.0449 | 0.0598 | 21% |
| Ba–Br | 3.649 | 2 | 0.0049 | 0.0121 | 0.0230 | 0.0342 | 0.0511 | 0.0681 | 11% |
| Ba–Br | 3.694 | 2 | 0.0051 | 0.0128 | 0.0244 | 0.0362 | 0.0541 | 0.0721 | 8% |
| Ba–Br | 3.787 | 2 | 0.0065 | 0.0186 | 0.0361 | 0.0539 | 0.0806 | 0.1073 | −2% |

Where a shell is narrow, a measurement sees its thermal σ² and the static variance of its lengths added together. By kind, and split at any gap of over 0.2 Å, these are:

| Pair | Contacts in the primitive cell | Mean length (Å) | Static variance (Å²) | Thermal σ² at 20 K (Å²) | At 300 K | Range of lengths (Å) | Range of σ² at 300 K |
| --- | --- | --- | --- | --- | --- | --- | --- |
| Mg–Br | 24 | 2.660 | 0.0032 | 0.0046 | 0.0127 | 2.586 to 2.779 | 0.0083 to 0.0206 |
| Ba–Br | 44 | 3.396 | 0.0229 | 0.0039 | 0.0220 | 3.188 to 3.787 | 0.0108 to 0.0539 |

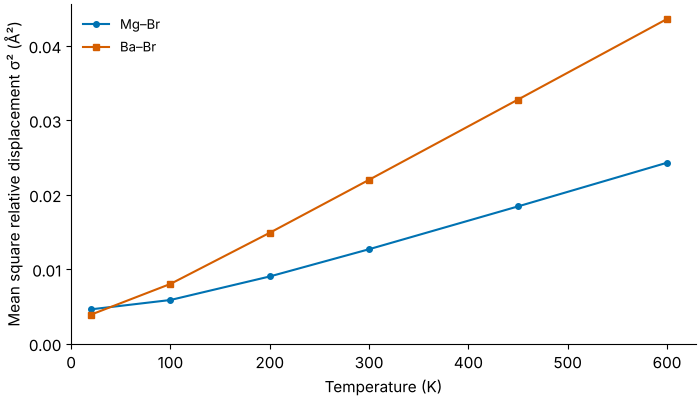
The mean σ² of each kind of near contact in S4. A stiff bond has a small value that rises slowly.

#### Pair distribution

Every pair within 13.5 Å adds a Gaussian of variance σ² at its distance. With ρᵢⱼ(r) the pairs of two elements per Å and per atom, each counted from both of its atoms, ρ the atoms per Å³ and w an element's weight, G(r) = Σ wᵢ·wⱼ·ρᵢⱼ(r)/(⟨w⟩²·r) − 4πr·ρ. Here ρ = 1/29.980. For X-rays w is taken as the atomic number, and for neutrons it is the natural element's scattering length in pymatgen's table. At 300 K, in 1/Å²:

| r (Å) | X-rays | neutrons |
| --- | --- | --- |
| 1.20 | −0.50 | −0.50 |
| 1.30 | −0.54 | −0.54 |
| 1.40 | −0.59 | −0.59 |
| 1.50 | −0.63 | −0.63 |
| 1.60 | −0.67 | −0.67 |
| 1.70 | −0.71 | −0.71 |
| 1.80 | −0.75 | −0.75 |
| 1.90 | −0.80 | −0.80 |
| 2.00 | −0.84 | −0.84 |
| 2.10 | −0.88 | −0.88 |
| 2.20 | −0.92 | −0.92 |
| 2.30 | −0.96 | −0.95 |
| 2.40 | −0.94 | −0.81 |
| 2.50 | −0.69 | −0.05 |
| 2.60 | −0.38 | 0.88 |
| 2.70 | −0.50 | 0.62 |
| 2.80 | −0.85 | −0.27 |
| 2.90 | −1.08 | −0.89 |
| 3.00 | −0.97 | −1.04 |
| 3.10 | −0.15 | −0.64 |
| 3.20 | 1.29 | 0.16 |
| 3.30 | 2.19 | 0.76 |
| 3.40 | 2.23 | 1.11 |
| 3.50 | 2.22 | 1.73 |
| 3.60 | 2.34 | 2.40 |
| 3.70 | 2.06 | 2.40 |
| 3.80 | 1.30 | 1.65 |
| 3.90 | 0.48 | 0.71 |
| 4.00 | −0.14 | −0.02 |
| 4.10 | −0.50 | −0.44 |
| 4.20 | −0.65 | −0.61 |
| 4.30 | −0.64 | −0.58 |
| 4.40 | −0.58 | −0.49 |
| 4.50 | −0.60 | −0.47 |
| 4.60 | −0.75 | −0.62 |
| 4.70 | −0.99 | −0.87 |
| 4.80 | −1.16 | −1.07 |
| 4.90 | −1.22 | −1.13 |
| 5.00 | −1.18 | −1.03 |
| 5.10 | −1.00 | −0.80 |
| 5.20 | −0.70 | −0.53 |
| 5.30 | −0.39 | −0.31 |
| 5.40 | −0.08 | −0.14 |
| 5.50 | 0.21 | −0.02 |
| 5.60 | 0.42 | 0.07 |
| 5.70 | 0.44 | 0.12 |
| 5.80 | 0.24 | 0.11 |
| 5.90 | 0.02 | 0.11 |
| 6.00 | 0.00 | 0.20 |
| 6.10 | 0.21 | 0.36 |
| 6.20 | 0.57 | 0.59 |
| 6.30 | 0.93 | 0.80 |
| 6.40 | 1.18 | 0.90 |
| 6.50 | 1.26 | 0.82 |
| 6.60 | 1.18 | 0.61 |
| 6.70 | 1.00 | 0.41 |
| 6.80 | 0.76 | 0.33 |
| 6.90 | 0.48 | 0.34 |
| 7.00 | 0.17 | 0.36 |
| 7.10 | −0.11 | 0.29 |
| 7.20 | −0.32 | 0.18 |
| 7.30 | −0.42 | 0.06 |
| 7.40 | −0.51 | −0.11 |
| 7.50 | −0.66 | −0.40 |
| 7.60 | −0.86 | −0.70 |
| 7.70 | −1.00 | −0.88 |
| 7.80 | −1.05 | −0.90 |
| 7.90 | −1.00 | −0.81 |
| 8.00 | −0.94 | −0.68 |

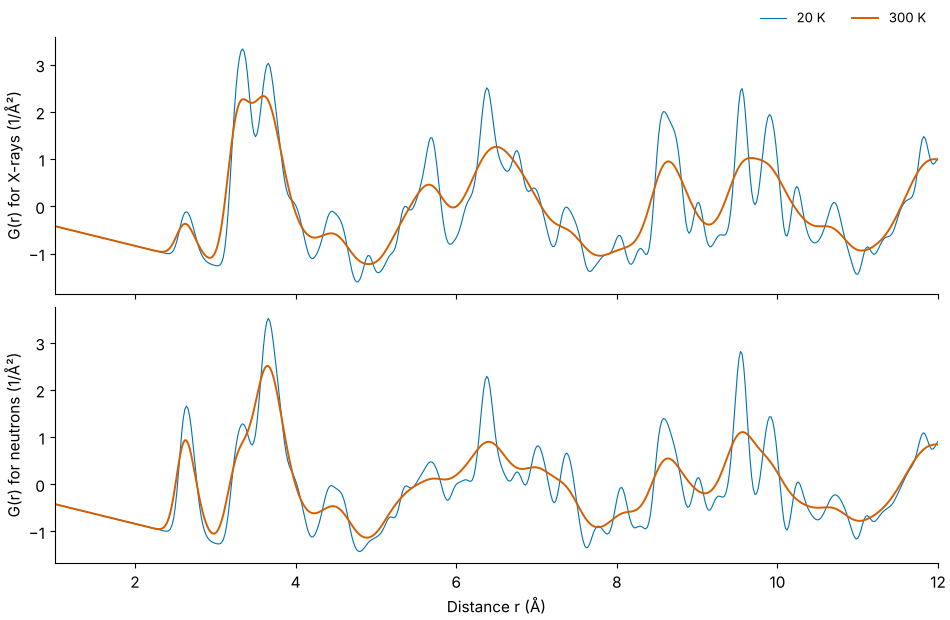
The reduced pair distribution function of S4 at 20 and 300 K, weighted for X-rays and for neutrons. The peaks' widths come from harmonic vibration alone, with no instrument's blur.

#### Kinetic energies and isotopes

An atom's kinetic energy K is half of its share of every mode's energy, and its mean force constant is its mass times its mean square angular frequency. K exceeds the classical 3kT/2 by an amount that, when hot, goes as the force constant over the mass, so among one element's sites the stiffest draws the heavy isotopes most. Modes too soft to count elsewhere are given their classical energy here. For a nominal isotope one unit heavier than the element's mean mass m, whether or not it has one, ln β = (K/kT − 3/2)/(m + 1), to first order in the mass. For the first site below at 300 K that is (42.702/25.852 − 1.5)/(24.30 + 1) = 6.00×10⁻³. Between two phases at equilibrium the difference of their 1000 ln β is the vibrational part of the fractionation, per thousand. In the heaviest elements the nucleus's size matters more.

| Element | Atoms | Nearest neighbour (Å) | K at 20 K (meV) | K at 300 K | K at 600 K | Force constant (N/m) | 1000 ln β at 300 K | At 600 K |
| --- | --- | --- | --- | --- | --- | --- | --- | --- |
| Mg | 2 | 2.587 | 20.776 | 42.702 | 79.554 | 77 | 6.00 | 1.53 |
| Mg | 2 | 2.586 | 20.199 | 42.531 | 79.466 | 74 | 5.74 | 1.46 |
| Br | 2 | 2.681 | 9.520 | 39.640 | 77.989 | 55 | 0.41 | 0.10 |
| Br | 2 | 3.188 | 9.540 | 39.623 | 77.980 | 54 | 0.40 | 0.10 |
| Br | 2 | 2.630 | 9.359 | 39.627 | 77.983 | 54 | 0.41 | 0.10 |
| Br | 2 | 2.710 | 8.828 | 39.522 | 77.929 | 47 | 0.36 | 0.09 |
| Br | 2 | 2.587 | 10.120 | 39.780 | 78.061 | 64 | 0.48 | 0.12 |
| Br | 2 | 2.586 | 10.074 | 39.761 | 78.051 | 63 | 0.47 | 0.12 |
| Br | 2 | 2.602 | 9.002 | 39.608 | 77.974 | 53 | 0.40 | 0.10 |
| Br | 2 | 2.683 | 9.295 | 39.611 | 77.975 | 53 | 0.40 | 0.10 |
| Br | 2 | 2.601 | 9.314 | 39.683 | 78.012 | 58 | 0.43 | 0.11 |
| Ba | 2 | 3.225 | 7.001 | 39.260 | 77.798 | 53 | 0.13 | 0.03 |
| Ba | 2 | 3.188 | 7.418 | 39.328 | 77.832 | 60 | 0.15 | 0.04 |
| Ba | 1 | 3.359 | 6.250 | 39.166 | 77.751 | 42 | 0.11 | 0.03 |

### Limits

As a test, six supercells were drawn from the harmonic phonons' own distribution of displacements, with zero-point motion. This is the rms force that the harmonic constants miss in them, as a share of the whole, at the first of 100, 300 and 600 K where it passes 40%. The test's supercell is smaller than the phonons', and has harmonic constants of its own. A large share need not shift an element's mean frequency much.

| T (K) | All atoms of S4 | Mg | Br | Ba |
| --- | --- | --- | --- | --- |
| 600 | 44% | 48% | 41% | 49% |

The motion is harmonic, so the peaks are symmetric. These values have no error bar of their own. In S4 44% of the rms force at 600 K isn't harmonic, so its values at that temperature and above are rough. No separate long-range electric term is added to the phonons, so the splitting of longitudinal from transverse optical modes is missing at Γ and rough near it.

## Optical properties of Ba5Mg4Br18 in polymorph S4

It is one ordered structure, in space group P-1.

#### Set-up

The cell has 27 atoms, and these vectors in Å, which fix the axes x, y and z and all fractional coordinates: a₁ = (9.0685, 0.0117, 0.0143); a₂ = (0.1487, 9.5668, 0.0167); a₃ = (2.2277, 2.0772, 9.4694). The ground state is that of r²SCAN+rVV10 in VASP, at 600 eV on a 3×3×3 mesh, with 184 valence electrons.

```
       N       E                     dE             d eps       ncg     rms          rms(c)
DAV:   1    -0.445990163022E+03   -0.44599E+03   -0.59045E+00  3848   0.903E+00    0.154E+00
DAV:   2    -0.445998840810E+03   -0.86778E-02   -0.42926E-01  5528   0.353E+00    0.112E+00
DAV:   3    -0.445976023976E+03    0.22817E-01   -0.27566E-01  4432   0.125E+00    0.460E-01
DAV:   4    -0.445970328962E+03    0.56950E-02   -0.45710E-02  4528   0.715E-01    0.216E-01
DAV:   5    -0.445970380810E+03   -0.51849E-04   -0.26647E-03  5048   0.182E-01    0.127E-01
DAV:   6    -0.445970014728E+03    0.36608E-03   -0.16460E-03  4384   0.986E-02    0.232E-02
DAV:   7    -0.445970046669E+03   -0.31941E-04   -0.29960E-04  4936   0.549E-02    0.172E-02
DAV:   8    -0.445970047260E+03   -0.59120E-06   -0.44196E-05  3960   0.210E-02
   1 F= -.44597005E+03 E0= -.44597005E+03  d E =-.843651E-13
```

Its density was then held while many empty bands were found on other meshes. ε₂ is the sum of the squared dipoles of all the vertical transitions at each energy, integrated by tetrahedra, and ε₁ follows from it by the Kramers–Kronig relation. This treats electrons and holes as independent, so it has no excitons, no local fields and no transitions that need a phonon. These are the optical run's main settings.

```
ENCUT = 600
NBANDS = 325
ISMEAR = -5
SIGMA = 0.03
METAGGA = R2SCAN
LUSE_VDW = True
BPARAM = 11.95
CPARAM = 0.0093
ICHARG = 11
LOPTICS = True
OMEGAMAX = 120
NEDOS = 12001
CSHIFT = 1e-06
```

#### Convergence

On the 2×2×2 mesh VASP's real part begins with the static tensor:

```
  frequency dependent      REAL DIELECTRIC FUNCTION (independent particle, no local field effects) density-density
     E(ev)        X           Y           Z          XY          YZ          ZX
    0.000000    3.631115    3.653760    3.678541   -0.007862   -0.013591   -0.005833
```

On the 3×3×3 mesh VASP's real part begins with the static tensor:

```
  frequency dependent      REAL DIELECTRIC FUNCTION (independent particle, no local field effects) density-density
     E(ev)        X           Y           Z          XY          YZ          ZX
    0.000000    3.630286    3.653907    3.673208   -0.008645   -0.014603   -0.007590
```

| Mesh | Distinct points | Bands | Complete to (eV) | Least direct gap (eV) | ε₁(0) along x | Along y | Along z | Mean |
| --- | --- | --- | --- | --- | --- | --- | --- | --- |
| 2×2×2 | 8 | 336 | 22.72 | 4.811 | 3.631 | 3.654 | 3.679 | 3.654 |
| 3×3×3 | 14 | 336 | 22.61 | 4.811 | 3.630 | 3.654 | 3.673 | 3.652 |

A run is complete up to its top band's lowest level, measured from the valence top. VASP rounds the number of bands up to suit its processors, so two meshes can have unlike numbers. The finer mesh is the one used from here on. As a check, the static limit was also summed directly from the dipoles at the mesh's points, as ε = 1 + (8π e²/V) Σ w r²/ΔE, where r² is the squared dipole as a mean over x, y and z, with e² = 14.400 eV Å, V = 820.91 Å³ and w each point's weight with its spins. That gives 3.652, against 3.652 from VASP. Up to 20 eV, where both runs are complete, this sum is 3.597 on the coarser mesh and 3.591 on the finer. The table shows how this sum and the oscillator strengths build up with the transitions' energy.

| Up to (eV) | ε₁(0) so far | Electrons' worth of strength |
| --- | --- | --- |
| 5 | 1.005 | 0.07 |
| 6 | 1.141 | 2.72 |
| 7 | 1.651 | 15.69 |
| 8 | 2.096 | 30.49 |
| 9 | 2.421 | 44.39 |
| 10 | 2.725 | 60.77 |
| 11 | 2.948 | 75.30 |
| 12 | 3.082 | 85.82 |
| 14 | 3.280 | 105.46 |
| 16 | 3.373 | 117.76 |
| 18 | 3.502 | 140.40 |
| 20 | 3.591 | 159.13 |
| 22 | 3.623 | 167.44 |
| 24 | 3.639 | 172.25 |
| 26 | 3.645 | 174.59 |
| 28 | 3.647 | 175.65 |
| 30 | 3.649 | 176.54 |
| all | 3.652 | 178.06 |

A complete set of bands would give about the cell's 184 electrons, so 6 are missing, all in transitions above 22.61 eV. One electron's strength at the energy ΔE adds (4π e² ħ²/mV)/ΔE² = 1.68 eV²/ΔE² to the static permittivity. So the permittivity here is too low, by at most 6 × 1.68/22.61² = 0.02, and by less as far as those transitions lie higher.

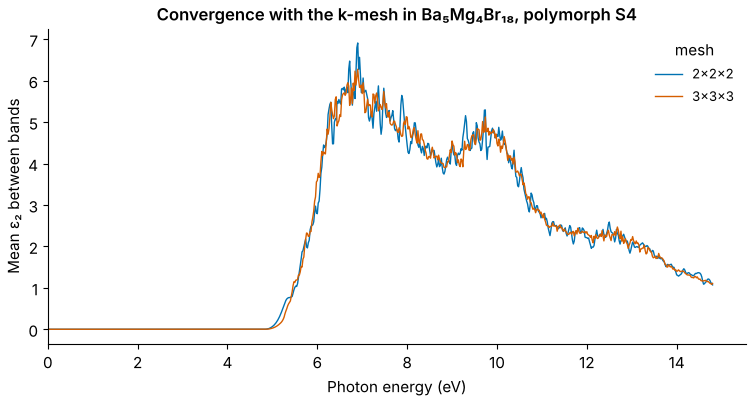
The mean ε₂ of transitions between bands on each k-mesh, as calculated, with no shift and no further smoothing.

#### The gap

The band edges were sought on the finer mesh and in a further run at the held density, at Γ and at the band edges' own points. These are VASP's levels in eV round the gap, where the edges and the least direct gap lie.

```
 k-point     1 :       0.0000    0.0000    0.0000
  band No.  band energies     occupation
     91       0.7549      2.00000
     92       0.8318      2.00000
     93       5.6429      0.00000
     94       6.0846      0.00000
```

So r²SCAN+rVV10 has the valence top at Γ and the conduction bottom at Γ, and its gap is 5.6429 − 0.8318 = 4.811 eV. The least direct gap is 4.811 eV, at Γ.

A semilocal functional tends to make gaps too narrow, so the levels were calculated again in the hybrid HSE06. A gap needs fewer k-points than a spectrum does. It was run at 500 eV on a 2×2×2 mesh, with the band edges' own points added at no weight where the mesh lacks them. r²SCAN was run first with the same settings and no rVV10, to give the starting orbitals and a gap to compare with.

```
 k-point     1 :       0.0000    0.0000    0.0000
  band No.  band energies     occupation
     91       0.7629      2.00000
     92       0.8397      2.00000
     93       5.7206      0.00000
     94       6.1337      0.00000
```

Its gap is 5.7206 − 0.8397 = 4.881 eV, and its least direct gap among these few points 4.881 eV. The hybrid then took these settings and cycles.

```
ENCUT = 500
NBANDS = 120
GGA = PE
LHFCALC = True
HFSCREEN = 0.20787
PRECFOCK = Fast
```

```
       N       E                     dE             d eps       ncg     rms          rms(c)
DAV:   1    -0.120588869773E+03   -0.12059E+03   -0.48076E+00  2320   0.811E+00    0.261E+00
DAV:   2    -0.120624662228E+03   -0.35792E-01   -0.24127E-01  3004   0.234E+00    0.219E+00
DAV:   3    -0.120620236018E+03    0.44262E-02   -0.11277E-02  2788   0.421E-01    0.167E+00
DAV:   4    -0.120618491950E+03    0.17441E-02   -0.49440E-03  2348   0.186E-01    0.126E+00
DAV:   5    -0.120618364098E+03    0.12785E-03   -0.24170E-03  2080   0.162E-01    0.943E-01
DAV:   6    -0.120618574607E+03   -0.21051E-03   -0.78490E-04  1432   0.138E-01    0.707E-01
DAV:   7    -0.120618771324E+03   -0.19672E-03   -0.41173E-04  1296   0.164E-01
   1 F= -.12061877E+03 E0= -.12061877E+03  d E =-.116324E-14
```

These are its levels at every point that was run.

```
 k-point     1 :       0.0000    0.0000    0.0000
  band No.  band energies     occupation
     91       0.3020      2.00000
     92       0.3804      2.00000
     93       5.6659      0.00000
     94       6.2103      0.00000
 k-point     2 :       0.5000    0.0000    0.0000
  band No.  band energies     occupation
     91       0.2119      2.00000
     92       0.2141      2.00000
     93       6.3313      0.00000
     94       6.3726      0.00000
 k-point     3 :       0.0000    0.5000    0.0000
  band No.  band energies     occupation
     91       0.2300      2.00000
     92       0.3083      2.00000
     93       6.1693      0.00000
     94       6.2703      0.00000
 k-point     4 :       0.5000    0.5000    0.0000
  band No.  band energies     occupation
     91       0.2496      2.00000
     92       0.2715      2.00000
     93       6.3639      0.00000
     94       6.4656      0.00000
 k-point     5 :       0.0000    0.0000    0.5000
  band No.  band energies     occupation
     91       0.2337      2.00000
     92       0.2814      2.00000
     93       6.1756      0.00000
     94       6.3160      0.00000
 k-point     6 :       0.5000    0.0000    0.5000
  band No.  band energies     occupation
     91       0.1824      2.00000
     92       0.2433      2.00000
     93       6.3258      0.00000
     94       6.4855      0.00000
 k-point     7 :       0.0000    0.5000    0.5000
  band No.  band energies     occupation
     91       0.2249      2.00000
     92       0.2808      2.00000
     93       6.2161      0.00000
     94       6.2927      0.00000
 k-point     8 :       0.5000    0.5000    0.5000
  band No.  band energies     occupation
     91       0.1944      2.00000
     92       0.2162      2.00000
     93       6.3455      0.00000
     94       6.3982      0.00000
```

The valence top lies at Γ and the conduction bottom at Γ, so the gap is 5.6659 − 0.3804 = 5.285 eV. Among these points the least direct gap is 5.285 eV, at Γ. At the same settings the hybrid thus changes the gap by +0.405 eV. Those settings, with no rVV10, a lower cutoff and fewer points, take the gap from r²SCAN+rVV10's 4.811 to 4.881 eV, which no error bar here covers. Against the gap of the spectrum's own bands, HSE06's lies 5.2855 − 4.8111 = 0.4744 eV higher. Moving all their empty levels up by that puts their least direct gap at 4.811 + 0.474 = 5.29 eV.

For an error bar both were run again on a 1×1×1 mesh. First r²SCAN, then HSE06:

```
 k-point     1 :       0.0000    0.0000    0.0000
  band No.  band energies     occupation
     91       0.7729      2.00000
     92       0.8481      2.00000
     93       5.7234      0.00000
     94       6.1338      0.00000
```

```
 k-point     1 :       0.0000    0.0000    0.0000
  band No.  band energies     occupation
     91       0.2915      2.00000
     92       0.3715      2.00000
     93       5.6901      0.00000
     94       6.2215      0.00000
```

Here the gaps are 5.7234 − 0.8481 = 4.875 eV and 5.6901 − 0.3715 = 5.319 eV, so the hybrid's change is +0.443 eV. HSE06's gaps on the two meshes differ by |5.2855 − 5.3186| = 0.0331 eV.

Heavy atoms' orbitals make up part of the band edges, so r²SCAN was also run with spinors and spin–orbit coupling, self-consistently on a 2×2×2 mesh with the band edges' own points added. Without the coupling it gave edges that are already printed above. These are the edges with it, where each level holds one electron.

```
 k-point     1 :       0.0000    0.0000    0.0000
  band No.  band energies     occupation
    181       0.8489      1.00000
    182       0.8489      1.00000
    183       0.9710      1.00000
    184       0.9710      1.00000
    185       5.7198      0.00000
    186       5.7198      0.00000
    187       6.1311      0.00000
    188       6.1311      0.00000
```

The gap goes from 5.7206 − 0.8397 = 4.881 eV to 5.7198 − 0.9710 = 4.749 eV, a change of -0.132 eV. Added to HSE06's gap, that gives 5.15 eV. The spectrum below leaves the coupling out.

#### Which transitions are allowed

A transition's oscillator strength along an axis is f = ΔE |r|² / (ħ²/2m), with r the dipole between its two states, read from VASP's file WAVEDER. It is added up over degenerate levels, for one spin. ħ²/2m is 3.810 eV Å². Here and below, physical constants are CODATA's. V1 is the highest filled band and C1 the lowest empty one. Here a transition counts as allowed if f reaches 0.05 along some axis, as forbidden if it stays under 0.001, and as weak in between. These are the lowest at the points of the further run, among those from at most the 11 highest filled bands to at most the 7 lowest empty ones, with r²SCAN+rVV10's own energies.

At Γ:

| ΔE (eV) | From | To | r² along x, y, z (Å²) | f along x | f along y | f along z | Kind |
| --- | --- | --- | --- | --- | --- | --- | --- |
| 4.811 | V1 (Br p 98%) | C1 (Br s 47% and Mg s 27%) | 0.7088, 0.1059, 0.1936 | 0.8950 | 0.1337 | 0.2445 | allowed |
| 4.888 | V2 (Br p 98%) | C1 (Br s 47% and Mg s 27%) | 0.2357, 0.0400, 0.9020 | 0.3024 | 0.0513 | 1.1572 | allowed |
| 4.962 | V3 (Br p 98%) | C1 (Br s 47% and Mg s 27%) | 0.0000, 0.0000, 0.0000 | 0.0000 | 0.0000 | 0.0000 | forbidden |
| 5.007 | V4 (Br p 97%) | C1 (Br s 47% and Mg s 27%) | 0.0000, 0.0000, 0.0000 | 0.0000 | 0.0000 | 0.0000 | forbidden |
| 5.030 | V5 (Br p 97%) | C1 (Br s 47% and Mg s 27%) | 0.1771, 0.5640, 0.0232 | 0.2339 | 0.7447 | 0.0306 | allowed |
| 5.096 | V6 (Br p 98%) | C1 (Br s 47% and Mg s 27%) | 0.0017, 0.3411, 0.0420 | 0.0023 | 0.4562 | 0.0562 | allowed |
| 5.132 | V7 (Br p 98%) | C1 (Br s 47% and Mg s 27%) | 0.0000, 0.0000, 0.0000 | 0.0000 | 0.0000 | 0.0000 | forbidden |
| 5.191 | V8 (Br p 98%) | C1 (Br s 47% and Mg s 27%) | 0.0000, 0.0000, 0.0000 | 0.0000 | 0.0000 | 0.0000 | forbidden |
| 5.202 | V9 (Br p 98%) | C1 (Br s 47% and Mg s 27%) | 0.1395, 0.0444, 0.1166 | 0.1905 | 0.0605 | 0.1592 | allowed |
| 5.253 | V1 (Br p 98%) | C2 (Mg s 35%, Ba d 25%, Br d 17% and Br p 15%) | 0.0000, 0.0000, 0.0000 | 0.0000 | 0.0000 | 0.0000 | forbidden |
| 5.262 | V10 (Br p 98%) | C1 (Br s 47% and Mg s 27%) | 0.0380, 0.0484, 0.0838 | 0.0525 | 0.0669 | 0.1157 | allowed |
| 5.304 | V1 (Br p 98%) | C3 (Ba d 68%, Br d 13% and Br p 12%) | 0.0043, 0.0124, 0.0000 | 0.0060 | 0.0172 | 0.0000 | weak |

The lowest transition, at Γ, goes from Br p 98% to Br s 47% and Mg s 27%. It is allowed, with f = 0.895 along x.

#### The spectrum

These are rows of VASP's imaginary part, every 0.1 eV and then every 0.5, on the 3×3×3 mesh, from just under the gap, before any shift.

```
  frequency dependent IMAGINARY DIELECTRIC FUNCTION (independent particle, no local field effects) density-density
     E(ev)      X         Y         Z        XY        YZ        ZX
    4.600000    0.000000    0.000000    0.000000    0.000000    0.000000    0.000000
    4.700000    0.000000    0.000000    0.000000    0.000000    0.000000    0.000000
    4.800000    0.000000    0.000000    0.000000    0.000000    0.000000    0.000000
    4.900000    0.008469    0.001405    0.002859    0.003098   -0.001442   -0.004290
    5.000000    0.042896    0.007855    0.030444    0.015768   -0.003196   -0.011164
    5.100000    0.110051    0.026457    0.097789    0.036682   -0.004097   -0.013860
    5.200000    0.217873    0.082019    0.213163    0.057238   -0.004430   -0.008807
    5.300000    0.535562    0.256839    0.523961    0.064726    0.040689   -0.022908
    5.400000    0.716063    0.561706    0.757478    0.055571   -0.024135    0.043766
    5.500000    0.978682    0.925204    1.483964    0.025047   -0.128255    0.199628
    5.600000    0.952467    0.960924    1.972769    0.082856   -0.143921    0.015847
    5.700000    1.345038    1.330136    2.495547    0.103057   -0.401943    0.022737
    5.800000    1.599880    1.995949    3.376044    0.361623   -0.377403   -0.015796
    5.900000    2.452855    2.486928    3.129774    0.314544   -0.376104    0.001756
    6.000000    2.767946    3.338371    4.451938    0.269360   -0.159428    0.313303
    6.100000    4.026356    4.502104    4.345690   -0.205955    0.125757   -0.275872
    6.200000    4.229129    4.295726    4.872545    0.459850   -0.670441   -0.020745
    6.300000    6.109046    5.017874    5.311773    0.533383   -0.808338   -0.680528
    6.400000    6.005304    5.307140    5.241378    0.413008   -0.320422    0.184642
    6.500000    4.828483    4.777312    6.096654    0.619046   -0.246425   -0.280230
    6.600000    5.605294    5.793590    5.710799    0.232421   -0.000712    0.209112
    6.700000    6.013917    6.042059    5.613290    0.454604   -0.306486    0.304702
    6.800000    6.423545    6.289943    5.476566    0.284020   -0.034981    0.466658
    6.900000    6.035797    6.820231    6.160406    0.034331   -0.112619    0.453682
    7.000000    5.587956    5.782677    5.487251   -0.229554    0.090863    0.243447
    7.100000    5.642533    5.332165    5.100444   -0.152887    0.199591   -0.098870
    7.200000    4.819210    5.273938    5.106972   -0.610276    0.061316   -0.400493
    7.300000    5.568021    6.028025    4.777154   -0.255791   -0.000327   -0.413932
    7.400000    5.299584    6.303448    4.851405   -0.705794    0.376875    0.131757
    7.500000    5.419770    6.009229    4.965748   -0.646888    0.404315   -0.093073
    7.600000    5.683851    5.682191    4.614397   -1.194064    0.397863   -0.219734
    7.700000    5.434407    5.020779    4.660450   -0.209281    0.151102   -0.194510
    7.800000    5.396783    4.525918    4.486790   -0.420907    0.476290    0.065390
    7.900000    4.948083    4.408700    4.575524   -0.368831    0.268206   -0.352293
    8.000000    4.735364    5.682243    5.016684   -0.511757    0.194902   -0.348304
    8.100000    3.942175    4.954753    4.794598   -0.173885    0.002898   -0.004588
    8.200000    4.574335    4.594702    4.648952   -0.578552    0.006435   -0.096347
    8.300000    4.573142    4.913882    4.604208   -0.283664   -0.036134    0.061065
    8.400000    4.073707    4.271035    4.501989   -0.363449    0.089980    0.110768
    8.500000    3.623873    4.496339    4.333412   -0.429786   -0.154970    0.171779
    8.600000    3.649958    4.174114    4.468389   -0.123459   -0.330018   -0.034658
    8.700000    3.858078    4.306819    4.504392   -0.048499   -0.175224   -0.025490
    8.800000    3.759277    4.245411    4.126852   -0.081474    0.212504   -0.103711
    8.900000    4.259342    4.183714    3.842239   -0.084671   -0.240751    0.105444
    9.000000    4.837389    4.621073    4.513541    0.016540   -0.072741    0.073443
    9.100000    4.388661    4.139556    4.253830   -0.094586    0.073269    0.015788
    9.200000    4.237202    4.258485    3.977513    0.161834   -0.046580    0.260915
    9.300000    4.196114    4.407674    4.426646   -0.011194   -0.129515    0.187801
    9.400000    4.214430    4.145435    4.521994    0.075116    0.053554   -0.078579
    9.500000    4.623554    4.321671    4.427134   -0.065283   -0.098950   -0.192614
    9.600000    5.410426    4.482081    4.438751   -0.009327   -0.027002   -0.236956
    9.700000    4.922975    4.727143    4.518943   -0.050993   -0.072602   -0.033406
    9.800000    4.994782    4.811470    5.101925   -0.070008   -0.066483   -0.055356
    9.900000    4.834915    4.693613    4.746047    0.019828    0.080944    0.166013
   10.000000    4.686702    4.396581    4.217153    0.059051    0.112225   -0.348634
   10.100000    4.558339    4.503586    4.406922    0.131289    0.260112   -0.228665
   10.200000    4.375969    4.532000    4.194323    0.053774    0.468890    0.130738
   10.300000    4.181349    4.375423    4.111759   -0.071331    0.139555    0.017158
   10.400000    4.154244    3.963488    3.807417    0.032922    0.326449    0.010908
   10.500000    3.927774    3.896402    3.339095   -0.015472   -0.009231    0.158857
   10.600000    3.626752    3.726150    3.264701   -0.050157   -0.109281   -0.111702
   10.700000    3.260375    3.280887    3.197806    0.173197    0.068369   -0.104764
   10.800000    2.853986    3.085140    2.817444   -0.192800   -0.031649   -0.009015
   10.900000    2.979878    3.094980    2.668835   -0.210753    0.240465   -0.012512
   11.000000    2.735275    2.603449    2.858774   -0.110741    0.038245   -0.063265
   11.100000    2.683559    2.434730    2.387725   -0.087685    0.061123    0.043619
   11.200000    2.509744    2.297130    2.592621    0.015164    0.069317    0.068203
   11.300000    2.560243    2.322823    2.472802   -0.002423    0.012751   -0.061865
   11.400000    2.522117    2.528441    2.564190   -0.063682    0.061433   -0.091513
   11.500000    2.482891    2.433239    2.435656    0.101246    0.024301   -0.039030
   11.600000    2.219279    2.232708    2.296052   -0.113158    0.018314   -0.027127
   11.700000    2.301983    2.487405    2.428754    0.039159    0.064309   -0.121690
   11.800000    2.597532    2.296116    2.541019   -0.023897   -0.132962   -0.038502
   11.900000    2.406338    2.185689    2.477090    0.124659   -0.058370    0.038697
   12.000000    2.308590    2.376575    2.503300    0.021954    0.073705   -0.076037
   12.100000    2.198459    2.373145    2.214353    0.041562   -0.000462    0.006996
   12.200000    2.346289    2.314440    2.343989   -0.024282    0.003545   -0.044235
   12.300000    2.381731    2.223922    2.395154    0.101715    0.039186   -0.090740
   12.400000    2.311890    2.200726    2.392118    0.072459    0.086440   -0.089308
   12.500000    2.336420    2.131473    2.379324    0.052422    0.040609   -0.055562
   12.600000    2.326170    2.205272    2.358917    0.195490   -0.126626    0.034658
   12.700000    2.427757    2.425600    2.390162    0.286665    0.080146    0.104557
   12.800000    2.257202    2.270986    2.165510    0.152632   -0.039280    0.102982
   12.900000    2.050894    1.989220    2.172996    0.244303   -0.041666    0.274358
   13.000000    2.098185    2.047240    2.114078    0.201176   -0.012520    0.158785
   13.100000    2.036360    2.217743    2.120082    0.286703   -0.072045    0.070023
   13.200000    2.123690    1.795128    1.866200    0.103015    0.071771    0.017293
   13.300000    1.911904    1.697590    2.019547    0.160621   -0.056505   -0.011200
   13.400000    1.918684    1.895993    1.954593   -0.003045   -0.057252    0.021682
   13.500000    1.693458    1.680027    1.773975    0.021665   -0.147625    0.045681
   13.600000    1.955437    1.760272    1.908010    0.188256   -0.158063   -0.078353
   13.700000    1.631696    1.616662    1.848905    0.132471   -0.015432   -0.085274
   13.800000    1.464695    1.414563    1.609511    0.047403   -0.149601    0.070016
   13.900000    1.465593    1.403547    1.561584   -0.067209   -0.150189    0.126701
   14.000000    1.427352    1.356985    1.408409    0.011416    0.066405    0.023169
   14.100000    1.363359    1.436943    1.392837   -0.070822   -0.081580    0.069496
   14.200000    1.381755    1.237447    1.413158   -0.075143   -0.099434    0.013040
   14.300000    1.194014    1.364906    1.320751   -0.087755    0.109405    0.048795
   14.400000    1.339959    1.266642    1.246708   -0.006890    0.133935    0.014342
   14.500000    1.205393    1.228520    1.172391   -0.031650   -0.010659   -0.091188
   14.600000    1.057977    1.211021    1.224036   -0.026786   -0.025902    0.045021
   14.700000    1.138759    1.108966    1.210353   -0.002344    0.029099   -0.074588
   14.800000    1.117798    1.058375    1.186804   -0.032798   -0.032652   -0.038349
   15.000000    0.973552    1.010612    1.057235    0.018037   -0.049131    0.023185
   15.500000    1.006894    0.946531    0.933452   -0.036741   -0.012277   -0.017607
   16.000000    0.848300    0.978443    0.819060   -0.014659   -0.015778    0.001760
   16.500000    0.863045    1.146013    1.231577   -0.125669   -0.263606    0.098104
   17.000000    2.116771    1.731446    1.637314    0.157427    0.073784    0.040391
   17.500000    2.485694    2.531972    2.537144    0.431282   -0.218375    0.187834
   18.000000    2.085255    2.040718    1.812528    0.204885    0.182763    0.094214
   18.500000    1.899680    1.720072    1.658830   -0.286990    0.041509    0.084152
   19.000000    1.064802    1.118356    1.259917   -0.086511   -0.083306   -0.057936
   19.500000    0.899126    0.825220    0.790375   -0.039106    0.024063    0.035666
   20.000000    0.729071    0.670555    0.642242    0.025075    0.033820   -0.008059
   20.500000    0.575254    0.594356    0.570563   -0.048636    0.046827   -0.018122
   21.000000    0.518701    0.502185    0.575806   -0.013394   -0.010415    0.015680
   21.500000    0.456014    0.460151    0.452374    0.003417   -0.015643   -0.005128
   22.000000    0.356147    0.368620    0.356368   -0.017634   -0.003671    0.018433
   22.500000    0.302080    0.296621    0.311684   -0.006591   -0.003062   -0.001836
```

Every transition under 30 eV was moved up by the 0.474 eV that brings the gap to HSE06's, with its dipole kept, and ε₁ was found again. That takes the mean static permittivity from 3.65 to 3.52, with principal values from 3.49 to 3.54.

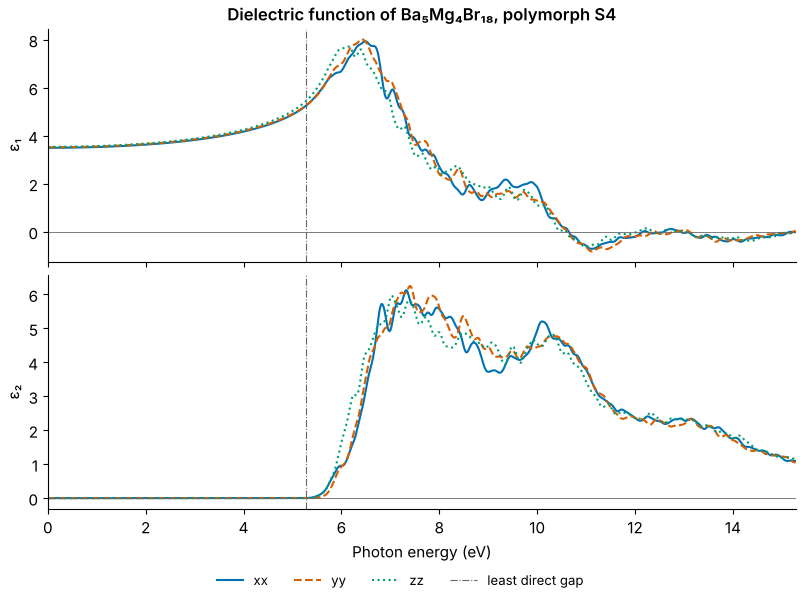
The real (top) and imaginary (bottom) diagonal parts of the dielectric tensor from independent transitions in r²SCAN+rVV10, moved up by 0.47 eV to HSE06's gap, smoothed by 0.05 eV.

The table gives the tensor that results, in the axes above, each value as a mean over 0.02 eV. The complex index is n + ik = √ε, the absorption coefficient is α = 4πk/λ, and the reflectance face on is |(√ε − 1)/(√ε + 1)|². In the table n, k and α are those of the mean of the tensor's diagonal, and R is the mean over its three principal polarisations.

| Energy (eV) | ε₁ xx | ε₁ yy | ε₁ zz | ε₁ xy | ε₁ xz | ε₁ yz | ε₂ xx | ε₂ yy | ε₂ zz | ε₂ xy | ε₂ xz | ε₂ yz | n | k | α (1/µm) | R (%) |
| --- | --- | --- | --- | --- | --- | --- | --- | --- | --- | --- | --- | --- | --- | --- | --- | --- |
| 0.0 | 3.50 | 3.52 | 3.54 | -0.01 | -0.01 | -0.01 | 0.00 | 0.00 | 0.00 | 0.00 | 0.00 | 0.00 | 1.875 | 0.000 | 0.00 | 9.3 |
| 0.5 | 3.50 | 3.53 | 3.54 | -0.01 | -0.01 | -0.01 | 0.00 | 0.00 | 0.00 | 0.00 | 0.00 | 0.00 | 1.877 | 0.000 | 0.00 | 9.3 |
| 1.0 | 3.53 | 3.55 | 3.57 | -0.01 | -0.01 | -0.01 | 0.00 | 0.00 | 0.00 | 0.00 | 0.00 | 0.00 | 1.884 | 0.000 | 0.00 | 9.4 |
| 1.5 | 3.57 | 3.59 | 3.61 | -0.01 | -0.01 | -0.01 | 0.00 | 0.00 | 0.00 | 0.00 | 0.00 | 0.00 | 1.895 | 0.000 | 0.00 | 9.6 |
| 2.0 | 3.63 | 3.65 | 3.67 | -0.01 | -0.01 | -0.02 | 0.00 | 0.00 | 0.00 | 0.00 | 0.00 | 0.00 | 1.911 | 0.000 | 0.00 | 9.8 |
| 2.5 | 3.71 | 3.74 | 3.76 | -0.01 | -0.01 | -0.02 | 0.00 | 0.00 | 0.00 | 0.00 | 0.00 | 0.00 | 1.933 | 0.000 | 0.00 | 10.1 |
| 3.0 | 3.82 | 3.85 | 3.88 | -0.01 | -0.01 | -0.02 | 0.00 | 0.00 | 0.00 | 0.00 | 0.00 | 0.00 | 1.962 | 0.000 | 0.00 | 10.5 |
| 3.5 | 3.97 | 4.00 | 4.04 | -0.01 | -0.01 | -0.02 | 0.00 | 0.00 | 0.00 | 0.00 | 0.00 | 0.00 | 2.000 | 0.000 | 0.00 | 11.1 |
| 4.0 | 4.17 | 4.20 | 4.25 | 0.00 | -0.01 | -0.03 | 0.00 | 0.00 | 0.00 | 0.00 | 0.00 | 0.00 | 2.051 | 0.000 | 0.00 | 11.9 |
| 4.3 | 4.33 | 4.36 | 4.42 | 0.00 | -0.01 | -0.03 | 0.00 | 0.00 | 0.00 | 0.00 | 0.00 | 0.00 | 2.090 | 0.000 | 0.00 | 12.4 |
| 4.4 | 4.39 | 4.42 | 4.49 | 0.00 | -0.01 | -0.03 | 0.00 | 0.00 | 0.00 | 0.00 | 0.00 | 0.00 | 2.105 | 0.000 | 0.00 | 12.7 |
| 4.5 | 4.45 | 4.48 | 4.56 | 0.00 | -0.01 | -0.04 | 0.00 | 0.00 | 0.00 | 0.00 | 0.00 | 0.00 | 2.121 | 0.000 | 0.00 | 12.9 |
| 4.6 | 4.52 | 4.55 | 4.63 | 0.00 | -0.01 | -0.04 | 0.00 | 0.00 | 0.00 | 0.00 | 0.00 | 0.00 | 2.138 | 0.000 | 0.00 | 13.1 |
| 4.7 | 4.60 | 4.63 | 4.72 | 0.01 | -0.01 | -0.04 | 0.00 | 0.00 | 0.00 | 0.00 | 0.00 | 0.00 | 2.156 | 0.000 | 0.00 | 13.4 |
| 4.8 | 4.68 | 4.71 | 4.81 | 0.01 | -0.01 | -0.04 | 0.00 | 0.00 | 0.00 | 0.00 | 0.00 | 0.00 | 2.176 | 0.000 | 0.00 | 13.7 |
| 4.9 | 4.78 | 4.80 | 4.91 | 0.01 | -0.01 | -0.05 | 0.00 | 0.00 | 0.00 | 0.00 | 0.00 | 0.00 | 2.198 | 0.000 | 0.00 | 14.0 |
| 5.0 | 4.88 | 4.91 | 5.03 | 0.01 | -0.01 | -0.05 | 0.00 | 0.00 | 0.00 | 0.00 | 0.00 | 0.00 | 2.222 | 0.000 | 0.00 | 14.4 |
| 5.1 | 5.00 | 5.02 | 5.16 | 0.02 | -0.01 | -0.06 | 0.00 | 0.00 | 0.00 | 0.00 | 0.00 | 0.00 | 2.249 | 0.000 | 0.00 | 14.8 |
| 5.2 | 5.13 | 5.15 | 5.31 | 0.02 | -0.01 | -0.06 | 0.00 | 0.00 | 0.00 | 0.00 | 0.00 | 0.00 | 2.279 | 0.000 | 0.00 | 15.2 |
| 5.3 | 5.29 | 5.29 | 5.49 | 0.03 | -0.01 | -0.07 | 0.00 | 0.00 | 0.00 | 0.00 | 0.00 | 0.00 | 2.314 | 0.000 | 0.00 | 15.7 |
| 5.4 | 5.48 | 5.46 | 5.71 | 0.05 | -0.01 | -0.08 | 0.01 | 0.00 | 0.01 | 0.01 | -0.01 | 0.00 | 2.356 | 0.002 | 0.09 | 16.3 |
| 5.5 | 5.70 | 5.67 | 5.97 | 0.06 | -0.01 | -0.09 | 0.06 | 0.01 | 0.04 | 0.02 | -0.01 | 0.00 | 2.405 | 0.008 | 0.43 | 17.0 |
| 5.6 | 5.96 | 5.93 | 6.29 | 0.06 | 0.01 | -0.10 | 0.13 | 0.04 | 0.12 | 0.04 | -0.01 | 0.00 | 2.461 | 0.020 | 1.13 | 17.8 |
| 5.7 | 6.27 | 6.25 | 6.68 | 0.05 | 0.01 | -0.10 | 0.27 | 0.11 | 0.26 | 0.06 | -0.02 | 0.00 | 2.531 | 0.042 | 2.42 | 18.8 |
| 5.8 | 6.48 | 6.63 | 7.07 | 0.04 | 0.10 | -0.16 | 0.60 | 0.33 | 0.61 | 0.07 | 0.02 | 0.05 | 2.596 | 0.099 | 5.84 | 19.7 |
| 5.9 | 6.69 | 6.91 | 7.53 | 0.03 | 0.11 | -0.25 | 0.83 | 0.73 | 0.90 | 0.05 | 0.05 | -0.09 | 2.658 | 0.155 | 9.25 | 20.7 |
| 6.0 | 6.61 | 6.95 | 7.61 | 0.08 | -0.08 | -0.27 | 0.94 | 0.95 | 1.67 | 0.03 | 0.20 | -0.20 | 2.666 | 0.223 | 13.53 | 20.9 |
| 6.1 | 7.09 | 7.32 | 7.68 | 0.14 | -0.09 | -0.28 | 1.05 | 1.03 | 2.20 | 0.10 | 0.02 | -0.17 | 2.726 | 0.261 | 16.14 | 21.9 |
| 6.2 | 7.38 | 7.80 | 7.85 | 0.21 | -0.09 | -0.13 | 1.57 | 1.61 | 2.99 | 0.14 | 0.01 | -0.35 | 2.795 | 0.368 | 23.13 | 23.2 |
| 6.3 | 7.76 | 7.82 | 7.04 | 0.04 | -0.05 | 0.01 | 1.72 | 2.27 | 2.84 | 0.32 | -0.02 | -0.29 | 2.777 | 0.410 | 26.18 | 23.1 |
| 6.4 | 7.73 | 8.12 | 7.84 | -0.05 | 0.13 | 0.18 | 2.43 | 2.71 | 3.61 | 0.35 | 0.22 | -0.23 | 2.856 | 0.511 | 33.14 | 24.5 |
| 6.5 | 8.00 | 7.83 | 6.81 | -0.16 | -0.48 | 0.08 | 3.23 | 3.59 | 4.40 | 0.16 | 0.23 | 0.00 | 2.825 | 0.661 | 43.57 | 25.1 |
| 6.6 | 7.60 | 7.28 | 6.83 | 0.38 | -0.27 | -0.45 | 3.75 | 4.42 | 4.49 | 0.30 | -0.21 | -0.23 | 2.795 | 0.755 | 50.52 | 25.3 |
| 6.7 | 7.72 | 7.15 | 6.40 | -0.10 | -0.26 | 0.18 | 4.70 | 4.60 | 5.09 | 0.48 | -0.23 | -0.39 | 2.798 | 0.858 | 58.24 | 26.2 |
| 6.8 | 6.65 | 6.35 | 5.91 | -0.27 | 0.16 | 0.24 | 6.01 | 4.63 | 5.18 | 0.48 | -0.65 | -0.67 | 2.694 | 0.978 | 67.44 | 26.3 |
| 6.9 | 5.09 | 6.10 | 5.72 | -0.29 | 0.16 | 0.29 | 5.67 | 5.35 | 5.23 | 0.38 | 0.30 | -0.27 | 2.594 | 1.044 | 72.99 | 26.0 |
| 7.0 | 5.85 | 6.62 | 5.55 | -0.51 | 0.24 | 0.38 | 4.55 | 4.96 | 6.23 | 0.47 | -0.23 | -0.44 | 2.644 | 0.992 | 70.38 | 26.1 |
| 7.1 | 5.77 | 5.82 | 4.59 | -0.37 | -0.07 | 0.12 | 5.76 | 5.55 | 5.67 | 0.34 | 0.11 | -0.10 | 2.570 | 1.101 | 79.24 | 26.5 |
| 7.2 | 4.96 | 5.46 | 4.04 | -0.68 | 0.25 | 0.35 | 5.31 | 5.92 | 5.10 | 0.42 | 0.32 | -0.34 | 2.459 | 1.107 | 80.78 | 25.5 |
| 7.3 | 4.93 | 4.74 | 4.61 | -0.59 | -0.13 | 0.41 | 6.14 | 5.89 | 5.66 | 0.09 | 0.16 | -0.28 | 2.484 | 1.187 | 87.83 | 26.8 |
| 7.4 | 3.71 | 4.21 | 3.66 | -0.71 | -0.16 | 0.68 | 5.69 | 6.41 | 5.80 | 0.09 | 0.30 | 0.27 | 2.341 | 1.274 | 95.58 | 26.9 |
| 7.5 | 3.92 | 3.43 | 3.04 | -0.77 | -0.44 | 0.32 | 6.05 | 5.76 | 5.81 | -0.43 | 0.01 | -0.08 | 2.267 | 1.296 | 98.48 | 26.7 |
| 7.6 | 3.56 | 3.77 | 3.20 | -0.67 | -0.30 | 0.31 | 5.97 | 5.45 | 5.10 | -0.41 | 0.10 | 0.08 | 2.240 | 1.229 | 94.68 | 25.4 |
| 7.7 | 3.67 | 3.94 | 3.41 | -0.31 | -0.21 | 0.31 | 5.15 | 5.25 | 5.44 | -0.29 | -0.33 | 0.19 | 2.248 | 1.175 | 91.66 | 24.6 |
| 7.8 | 2.97 | 3.35 | 2.78 | -0.73 | 0.13 | 0.34 | 5.61 | 6.06 | 5.33 | -0.42 | -0.56 | 0.13 | 2.174 | 1.302 | 102.96 | 26.2 |
| 7.9 | 3.43 | 2.76 | 2.59 | -0.32 | -0.19 | 0.32 | 5.70 | 5.93 | 4.40 | -0.69 | -0.01 | 0.37 | 2.123 | 1.258 | 100.77 | 24.9 |
| 8.0 | 2.82 | 2.12 | 2.60 | -0.19 | -0.06 | 0.06 | 5.52 | 5.57 | 5.03 | -0.53 | -0.21 | 0.31 | 2.055 | 1.307 | 106.02 | 25.5 |
| 8.1 | 2.34 | 2.25 | 2.35 | 0.15 | 0.04 | 0.11 | 5.14 | 5.38 | 4.38 | -0.91 | -0.24 | 0.62 | 1.974 | 1.258 | 103.26 | 24.0 |
| 8.2 | 2.34 | 2.15 | 2.46 | 0.08 | 0.21 | 0.03 | 5.35 | 5.11 | 4.54 | -0.23 | -0.11 | 0.14 | 1.978 | 1.263 | 105.00 | 24.4 |
| 8.3 | 1.78 | 2.49 | 2.67 | -0.01 | -0.16 | -0.07 | 5.21 | 4.84 | 4.48 | -0.47 | -0.14 | 0.42 | 1.960 | 1.236 | 103.99 | 23.8 |
| 8.4 | 1.74 | 2.90 | 2.78 | 0.09 | 0.11 | -0.17 | 5.08 | 4.97 | 4.91 | -0.32 | -0.33 | 0.27 | 2.005 | 1.243 | 105.84 | 24.3 |
| 8.5 | 1.43 | 2.06 | 2.33 | 0.15 | 0.39 | -0.30 | 4.37 | 5.41 | 4.77 | -0.53 | -0.22 | 0.09 | 1.892 | 1.281 | 110.40 | 24.4 |
| 8.6 | 2.19 | 1.82 | 2.09 | -0.15 | 0.17 | -0.06 | 4.44 | 4.98 | 4.82 | -0.33 | -0.04 | 0.12 | 1.898 | 1.251 | 109.00 | 23.8 |
| 8.7 | 1.85 | 1.70 | 2.05 | 0.34 | 0.27 | -0.13 | 4.63 | 4.54 | 4.56 | -0.39 | -0.02 | 0.05 | 1.845 | 1.240 | 109.36 | 23.5 |
| 8.8 | 1.38 | 1.60 | 1.91 | 0.24 | 0.20 | -0.08 | 4.46 | 4.95 | 4.62 | -0.33 | 0.10 | 0.05 | 1.815 | 1.289 | 114.94 | 24.3 |
| 8.9 | 1.23 | 1.49 | 1.74 | 0.21 | 0.07 | -0.31 | 3.91 | 4.31 | 4.44 | -0.38 | 0.16 | 0.05 | 1.726 | 1.222 | 110.22 | 22.7 |
| 9.0 | 1.72 | 1.64 | 2.03 | 0.33 | -0.19 | -0.24 | 3.64 | 4.51 | 4.39 | -0.37 | 0.07 | -0.25 | 1.781 | 1.173 | 107.02 | 21.8 |
| 9.1 | 1.82 | 1.42 | 1.69 | 0.41 | -0.01 | 0.03 | 3.78 | 4.16 | 4.56 | -0.14 | -0.08 | -0.30 | 1.750 | 1.191 | 109.87 | 22.1 |
| 9.2 | 1.77 | 1.55 | 1.37 | 0.25 | 0.12 | 0.15 | 3.67 | 4.23 | 4.37 | -0.10 | 0.07 | -0.18 | 1.724 | 1.186 | 110.61 | 21.9 |
| 9.3 | 2.13 | 1.57 | 1.36 | 0.25 | 0.12 | -0.04 | 3.71 | 4.09 | 3.92 | -0.10 | -0.07 | 0.22 | 1.723 | 1.133 | 106.82 | 20.9 |
| 9.4 | 2.15 | 1.74 | 2.03 | 0.38 | 0.00 | -0.08 | 4.06 | 4.11 | 4.06 | -0.09 | 0.11 | -0.32 | 1.804 | 1.131 | 107.74 | 21.1 |
| 9.5 | 1.70 | 1.50 | 1.56 | 0.18 | 0.02 | 0.20 | 4.02 | 4.51 | 4.81 | 0.03 | -0.01 | 0.00 | 1.776 | 1.251 | 120.50 | 23.4 |
| 9.6 | 1.75 | 1.45 | 1.25 | 0.17 | 0.15 | 0.00 | 4.02 | 4.04 | 4.05 | -0.07 | 0.17 | -0.07 | 1.701 | 1.188 | 115.54 | 21.9 |
| 9.7 | 1.89 | 1.67 | 1.69 | 0.17 | -0.11 | 0.04 | 4.11 | 4.11 | 3.88 | 0.06 | 0.17 | 0.00 | 1.754 | 1.151 | 113.13 | 21.3 |
| 9.8 | 1.99 | 1.51 | 1.64 | 0.15 | -0.31 | 0.12 | 4.21 | 4.50 | 4.45 | -0.08 | 0.04 | -0.12 | 1.792 | 1.224 | 121.58 | 23.0 |
| 9.9 | 2.24 | 1.42 | 1.49 | 0.16 | -0.09 | -0.08 | 4.65 | 4.34 | 4.81 | 0.08 | -0.02 | -0.14 | 1.820 | 1.264 | 126.84 | 23.9 |
| 10.0 | 2.03 | 1.34 | 1.10 | 0.22 | -0.06 | 0.15 | 4.68 | 4.43 | 4.40 | 0.13 | -0.18 | -0.03 | 1.765 | 1.275 | 129.22 | 24.0 |
| 10.1 | 1.18 | 1.27 | 0.99 | 0.08 | 0.10 | 0.29 | 5.07 | 4.28 | 4.35 | 0.02 | -0.12 | 0.13 | 1.711 | 1.334 | 136.59 | 25.1 |
| 10.2 | 0.88 | 1.12 | 1.15 | 0.23 | -0.06 | 0.13 | 5.17 | 4.67 | 4.77 | 0.12 | -0.05 | 0.14 | 1.736 | 1.402 | 144.95 | 26.5 |
| 10.3 | 0.53 | 0.80 | 0.62 | 0.05 | 0.12 | 0.13 | 4.61 | 4.85 | 4.68 | -0.06 | 0.05 | 0.00 | 1.644 | 1.433 | 149.56 | 27.3 |
| 10.4 | 0.49 | 0.60 | 0.10 | 0.20 | -0.15 | 0.21 | 4.73 | 4.99 | 4.69 | 0.03 | 0.09 | 0.13 | 1.615 | 1.487 | 156.76 | 28.7 |
| 10.5 | 0.19 | 0.39 | 0.08 | 0.07 | 0.04 | 0.18 | 4.60 | 4.85 | 3.95 | -0.02 | -0.15 | 0.31 | 1.532 | 1.459 | 155.25 | 28.3 |
| 10.6 | 0.24 | 0.22 | 0.04 | 0.04 | 0.13 | 0.07 | 4.38 | 4.46 | 4.35 | 0.14 | -0.20 | 0.12 | 1.511 | 1.455 | 156.27 | 28.2 |
| 10.7 | -0.28 | -0.33 | -0.35 | -0.15 | 0.02 | -0.05 | 4.32 | 4.36 | 3.91 | -0.03 | -0.01 | 0.35 | 1.394 | 1.505 | 163.19 | 30.2 |
| 10.8 | -0.19 | -0.48 | -0.32 | 0.04 | 0.09 | 0.02 | 4.28 | 4.08 | 3.92 | 0.00 | -0.14 | 0.11 | 1.374 | 1.490 | 163.06 | 30.0 |
| 10.9 | -0.61 | -0.55 | -0.51 | 0.01 | 0.16 | -0.22 | 3.74 | 3.80 | 3.84 | -0.06 | 0.10 | 0.23 | 1.281 | 1.482 | 163.74 | 30.7 |
| 11.0 | -0.59 | -0.61 | -0.54 | -0.24 | -0.27 | -0.12 | 3.92 | 3.95 | 3.36 | -0.15 | -0.12 | -0.02 | 1.267 | 1.477 | 164.69 | 30.9 |
| 11.1 | -0.76 | -0.90 | -0.65 | 0.09 | -0.02 | 0.00 | 3.51 | 3.53 | 3.14 | -0.07 | -0.22 | -0.11 | 1.164 | 1.457 | 163.95 | 31.6 |
| 11.2 | -0.66 | -0.74 | -0.59 | -0.08 | 0.16 | 0.02 | 3.16 | 3.13 | 3.18 | 0.01 | 0.00 | 0.10 | 1.132 | 1.394 | 158.28 | 30.3 |
| 11.3 | -0.46 | -0.65 | -0.48 | 0.02 | 0.10 | 0.07 | 2.97 | 3.04 | 2.73 | -0.21 | 0.08 | 0.06 | 1.103 | 1.320 | 151.21 | 28.5 |
| 11.4 | -0.51 | -0.79 | -0.08 | 0.18 | 0.07 | -0.06 | 2.83 | 3.05 | 2.74 | -0.13 | -0.05 | 0.18 | 1.106 | 1.298 | 150.02 | 27.6 |
| 11.5 | -0.37 | -0.60 | -0.38 | 0.13 | 0.19 | -0.08 | 2.72 | 2.71 | 2.72 | -0.15 | 0.10 | -0.02 | 1.074 | 1.266 | 147.55 | 27.3 |
| 11.6 | -0.47 | -0.49 | -0.16 | 0.16 | -0.06 | 0.01 | 2.52 | 2.51 | 2.46 | -0.08 | 0.05 | 0.08 | 1.037 | 1.204 | 141.51 | 25.9 |
| 11.7 | -0.14 | -0.41 | -0.05 | 0.07 | -0.10 | -0.10 | 2.71 | 2.31 | 2.51 | 0.00 | 0.03 | 0.11 | 1.076 | 1.165 | 138.19 | 24.2 |
| 11.8 | -0.30 | -0.23 | -0.15 | 0.02 | -0.06 | -0.07 | 2.54 | 2.35 | 2.47 | -0.04 | -0.06 | -0.01 | 1.058 | 1.160 | 138.78 | 24.2 |
| 11.9 | -0.28 | -0.20 | -0.11 | 0.15 | -0.02 | -0.07 | 2.46 | 2.36 | 2.54 | -0.06 | -0.08 | 0.07 | 1.064 | 1.152 | 138.98 | 23.8 |
| 12.0 | -0.25 | -0.23 | -0.04 | 0.08 | 0.00 | -0.04 | 2.38 | 2.33 | 2.38 | 0.02 | 0.00 | 0.05 | 1.049 | 1.127 | 137.12 | 23.3 |
| 12.1 | -0.09 | -0.13 | 0.08 | 0.17 | -0.01 | -0.08 | 2.29 | 2.38 | 2.33 | -0.09 | -0.05 | 0.00 | 1.070 | 1.089 | 133.59 | 21.8 |
| 12.2 | 0.13 | -0.24 | 0.09 | 0.13 | 0.08 | -0.07 | 2.28 | 2.25 | 2.30 | -0.02 | -0.06 | 0.05 | 1.066 | 1.068 | 132.00 | 21.3 |
| 12.3 | -0.15 | -0.14 | 0.14 | 0.22 | 0.10 | -0.04 | 2.32 | 2.10 | 2.65 | -0.03 | -0.07 | -0.09 | 1.074 | 1.098 | 136.83 | 22.2 |
| 12.4 | -0.12 | 0.13 | -0.09 | 0.09 | 0.00 | 0.04 | 2.34 | 2.34 | 2.33 | 0.14 | -0.02 | -0.01 | 1.075 | 1.087 | 136.60 | 21.7 |
| 12.5 | 0.00 | -0.13 | -0.12 | 0.14 | 0.07 | -0.05 | 2.29 | 2.22 | 2.35 | 0.03 | -0.08 | 0.08 | 1.049 | 1.089 | 137.99 | 22.1 |
| 12.6 | -0.02 | -0.15 | 0.03 | 0.11 | 0.05 | -0.05 | 2.11 | 2.15 | 2.14 | 0.01 | 0.03 | -0.02 | 1.020 | 1.044 | 133.34 | 21.1 |
| 12.7 | 0.09 | -0.17 | 0.14 | 0.24 | -0.03 | 0.03 | 2.19 | 2.06 | 2.37 | 0.02 | -0.11 | 0.01 | 1.055 | 1.045 | 134.56 | 20.9 |
| 12.8 | 0.14 | 0.01 | 0.04 | 0.05 | 0.05 | -0.01 | 2.33 | 2.16 | 2.35 | 0.10 | -0.14 | 0.10 | 1.083 | 1.053 | 136.57 | 20.5 |
| 12.9 | 0.09 | 0.03 | 0.03 | 0.04 | 0.17 | -0.03 | 2.32 | 2.15 | 2.30 | -0.02 | -0.07 | 0.10 | 1.073 | 1.051 | 137.39 | 20.6 |
| 13.0 | -0.18 | 0.10 | -0.05 | 0.20 | 0.17 | -0.07 | 2.18 | 2.14 | 2.24 | 0.06 | -0.01 | 0.06 | 1.035 | 1.057 | 139.26 | 21.4 |
| 13.1 | -0.05 | 0.09 | -0.08 | 0.24 | 0.15 | -0.02 | 2.38 | 2.32 | 2.29 | 0.11 | -0.02 | -0.15 | 1.076 | 1.082 | 143.71 | 21.7 |
| 13.2 | -0.21 | -0.31 | -0.17 | 0.01 | 0.14 | -0.11 | 2.33 | 2.27 | 2.12 | 0.12 | 0.03 | -0.03 | 1.005 | 1.113 | 148.93 | 23.7 |
| 13.3 | -0.20 | -0.25 | -0.21 | 0.14 | 0.14 | -0.07 | 2.14 | 2.05 | 2.07 | 0.21 | 0.10 | -0.02 | 0.970 | 1.077 | 145.23 | 23.4 |
| 13.4 | -0.23 | -0.09 | -0.14 | 0.05 | 0.07 | -0.09 | 1.87 | 1.99 | 2.06 | 0.23 | 0.26 | -0.07 | 0.955 | 1.033 | 140.26 | 22.2 |
| 13.5 | -0.15 | -0.26 | -0.25 | 0.04 | -0.02 | -0.05 | 2.23 | 2.19 | 2.21 | 0.28 | 0.20 | 0.03 | 1.001 | 1.104 | 151.08 | 23.4 |
| 13.6 | -0.21 | -0.41 | -0.29 | -0.15 | -0.01 | -0.05 | 1.98 | 2.21 | 2.02 | 0.22 | 0.17 | -0.07 | 0.946 | 1.096 | 151.01 | 24.0 |
| 13.7 | -0.22 | -0.36 | -0.16 | -0.04 | -0.04 | -0.12 | 2.15 | 1.81 | 1.89 | 0.14 | 0.07 | 0.06 | 0.926 | 1.051 | 145.98 | 23.1 |
| 13.8 | -0.35 | -0.17 | -0.32 | -0.08 | -0.02 | -0.07 | 1.91 | 1.74 | 1.82 | 0.16 | -0.03 | -0.02 | 0.884 | 1.031 | 144.26 | 23.3 |
| 13.9 | -0.45 | -0.40 | -0.27 | -0.11 | -0.01 | -0.13 | 1.83 | 1.86 | 1.92 | -0.05 | 0.07 | -0.10 | 0.876 | 1.068 | 150.41 | 25.0 |
| 14.0 | -0.28 | -0.32 | -0.32 | 0.06 | -0.13 | -0.01 | 1.80 | 1.72 | 1.72 | 0.10 | 0.02 | -0.10 | 0.857 | 1.022 | 144.95 | 23.8 |
| 14.1 | -0.43 | -0.40 | -0.20 | -0.02 | 0.03 | 0.02 | 1.83 | 1.57 | 1.86 | 0.18 | -0.04 | -0.13 | 0.850 | 1.032 | 147.49 | 24.4 |
| 14.2 | -0.44 | -0.37 | -0.41 | -0.14 | 0.07 | -0.04 | 1.54 | 1.57 | 1.77 | 0.16 | -0.01 | -0.06 | 0.798 | 1.020 | 146.82 | 25.3 |
| 14.3 | -0.26 | -0.26 | -0.36 | -0.19 | 0.03 | 0.02 | 1.56 | 1.40 | 1.69 | -0.01 | 0.07 | -0.15 | 0.802 | 0.967 | 140.13 | 23.3 |
| 14.4 | -0.27 | -0.19 | -0.39 | -0.05 | -0.07 | 0.12 | 1.46 | 1.34 | 1.57 | -0.01 | 0.06 | -0.15 | 0.775 | 0.938 | 136.94 | 23.0 |
| 14.5 | -0.24 | -0.09 | -0.29 | -0.11 | -0.01 | 0.08 | 1.39 | 1.43 | 1.43 | 0.00 | 0.02 | 0.08 | 0.781 | 0.905 | 133.03 | 21.9 |
| 14.6 | -0.15 | -0.25 | -0.20 | -0.06 | -0.05 | 0.03 | 1.41 | 1.38 | 1.42 | -0.05 | 0.05 | -0.06 | 0.781 | 0.899 | 132.98 | 21.5 |
| 14.7 | -0.25 | -0.08 | -0.27 | -0.08 | -0.03 | 0.13 | 1.33 | 1.28 | 1.34 | -0.06 | 0.03 | -0.10 | 0.753 | 0.876 | 130.49 | 21.6 |
| 14.8 | -0.11 | -0.15 | -0.24 | 0.01 | -0.08 | 0.08 | 1.21 | 1.27 | 1.30 | -0.10 | 0.00 | 0.10 | 0.742 | 0.848 | 127.15 | 21.1 |
| 14.9 | -0.15 | -0.05 | -0.16 | -0.03 | -0.10 | -0.04 | 1.31 | 1.27 | 1.22 | -0.04 | -0.04 | 0.13 | 0.759 | 0.833 | 125.84 | 20.0 |
| 15.0 | -0.16 | -0.06 | -0.10 | 0.02 | 0.02 | -0.05 | 1.21 | 1.24 | 1.16 | -0.04 | -0.07 | -0.05 | 0.742 | 0.811 | 123.23 | 19.7 |
| 15.1 | -0.05 | -0.04 | -0.04 | 0.03 | -0.05 | 0.01 | 1.06 | 1.23 | 1.23 | 0.00 | 0.02 | -0.02 | 0.753 | 0.781 | 119.49 | 18.2 |
| 15.2 | 0.00 | -0.06 | -0.08 | -0.02 | 0.00 | -0.01 | 1.16 | 1.06 | 1.16 | -0.01 | -0.06 | 0.03 | 0.736 | 0.766 | 118.02 | 18.3 |
| 15.5 | 0.18 | 0.16 | 0.10 | 0.04 | 0.03 | 0.02 | 0.99 | 1.04 | 1.07 | 0.06 | 0.00 | -0.03 | 0.771 | 0.671 | 105.34 | 14.0 |
| 16.0 | 0.34 | 0.41 | 0.33 | 0.00 | 0.06 | 0.05 | 0.98 | 0.97 | 0.95 | -0.04 | 0.02 | -0.01 | 0.835 | 0.578 | 93.68 | 9.8 |
| 16.5 | 0.55 | 0.58 | 0.58 | 0.03 | 0.08 | 0.00 | 0.81 | 0.91 | 0.77 | 0.00 | 0.02 | -0.02 | 0.888 | 0.467 | 78.13 | 6.2 |
| 17.0 | 1.35 | 0.96 | 1.06 | 0.11 | -0.05 | 0.20 | 0.90 | 1.13 | 1.16 | -0.11 | 0.07 | -0.27 | 1.155 | 0.460 | 79.28 | 5.3 |
| 17.5 | 1.22 | 1.30 | 0.99 | 0.35 | 0.21 | -0.19 | 2.28 | 1.80 | 1.74 | 0.24 | 0.06 | -0.05 | 1.310 | 0.741 | 131.47 | 11.3 |
| 18.0 | 0.19 | 0.63 | 0.41 | -0.13 | -0.20 | 0.10 | 2.52 | 2.66 | 2.53 | 0.47 | -0.06 | -0.39 | 1.228 | 1.046 | 190.86 | 18.9 |
| 18.5 | -0.20 | 0.06 | -0.10 | -0.30 | -0.20 | 0.19 | 2.15 | 2.75 | 1.92 | 0.41 | -0.06 | 0.28 | 1.048 | 1.085 | 203.50 | 22.2 |
| 19.0 | -1.02 | -0.89 | -0.31 | 0.05 | 0.02 | -0.15 | 1.75 | 1.61 | 1.70 | -0.19 | 0.01 | 0.02 | 0.742 | 1.136 | 218.72 | 31.5 |
| 19.5 | -0.70 | -0.89 | -0.98 | 0.01 | 0.01 | 0.04 | 1.08 | 1.08 | 1.22 | -0.07 | -0.05 | -0.03 | 0.529 | 1.065 | 210.43 | 39.0 |
| 20.0 | -0.53 | -0.56 | -0.58 | 0.03 | -0.04 | 0.03 | 0.89 | 0.83 | 0.78 | -0.02 | 0.02 | 0.06 | 0.471 | 0.882 | 178.80 | 36.1 |
| 20.5 | -0.44 | -0.39 | -0.39 | -0.02 | 0.04 | -0.01 | 0.69 | 0.64 | 0.63 | -0.01 | -0.01 | 0.03 | 0.426 | 0.767 | 159.27 | 34.9 |
| 21.0 | -0.27 | -0.29 | -0.32 | 0.00 | 0.00 | -0.03 | 0.60 | 0.59 | 0.58 | -0.04 | -0.02 | 0.01 | 0.428 | 0.690 | 146.96 | 32.0 |
| 21.5 | -0.24 | -0.22 | -0.27 | -0.03 | -0.01 | -0.01 | 0.50 | 0.49 | 0.55 | -0.01 | -0.02 | -0.01 | 0.404 | 0.637 | 138.87 | 32.0 |
| 22.0 | -0.17 | -0.18 | -0.19 | -0.01 | 0.01 | -0.02 | 0.46 | 0.46 | 0.45 | 0.00 | 0.01 | -0.01 | 0.393 | 0.579 | 129.09 | 31.0 |
| 22.5 | -0.12 | -0.13 | -0.11 | 0.00 | -0.01 | -0.01 | 0.36 | 0.37 | 0.35 | -0.01 | 0.00 | 0.00 | 0.362 | 0.501 | 114.20 | 31.3 |
| 23.0 | -0.06 | -0.04 | -0.03 | 0.00 | 0.00 | -0.01 | 0.30 | 0.30 | 0.30 | -0.02 | 0.00 | -0.01 | 0.360 | 0.418 | 97.33 | 28.9 |

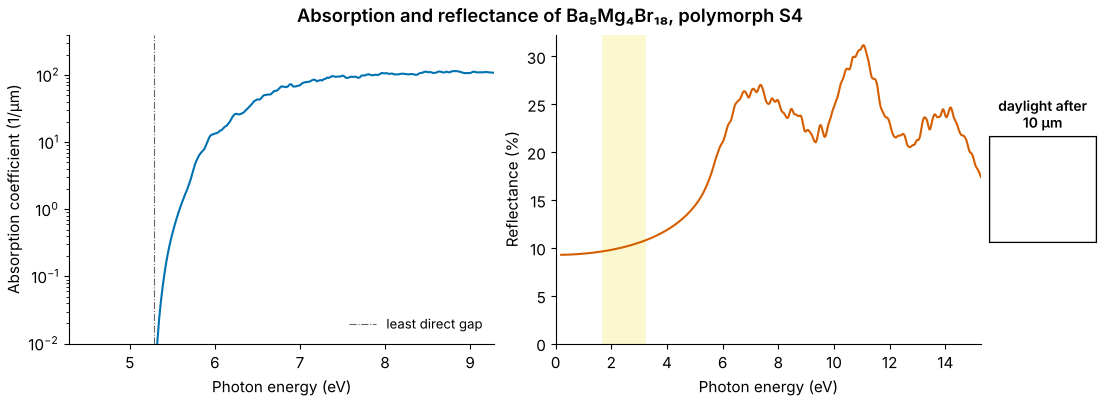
The absorption coefficient of the mean permittivity (left), and the reflectance face on as a mean over polarisations, smoothed by 0.05 eV (middle), moved up by 0.47 eV to HSE06's gap. Yellow marks the visible range. The square is the colour of daylight after 10 µm of the crystal, with no loss to reflection.

Daylight that has passed 10 µm of the crystal has the CIELAB coordinates L* 100, a* 0, b* 0, which is colourless. With no shift it has L* 100, a* 0, b* 0, which is colourless. Daylight and the eye are the CIE's standards, D65 and the observer of 1931.

These are the most prominent peaks of the mean ε₂ between bands below 15 eV, after smoothing by 0.1 eV. The shares are those of the transitions within 0.25 eV of each, by the shells on which they start and end.

| Energy (eV) | ε₂ | Largest shares |
| --- | --- | --- |
| 7.36 | 5.87 | Br p → Ba d 55%, Br p → Br p 14% and Br p → Br d 10% |
| 10.22 | 4.79 | Br p → Ba f 28%, Br p → Br d 19% and Br p → Br p 18% |

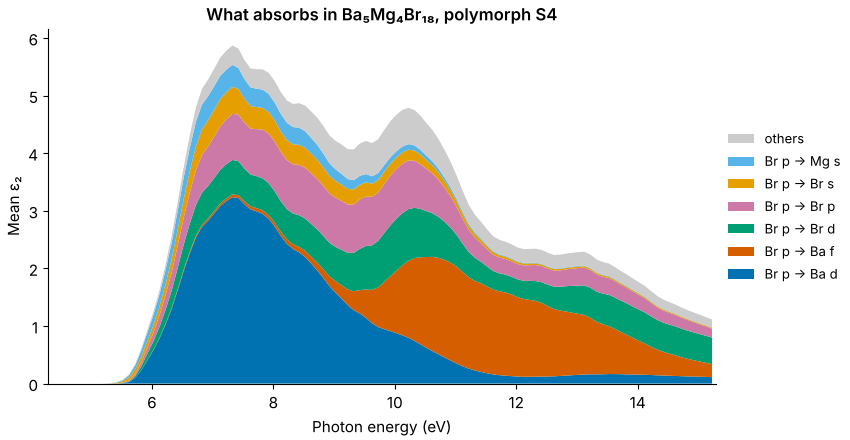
The mean ε₂, moved up by 0.47 eV to HSE06's gap, smoothed by 0.1 eV and split by the shells on which its transitions start and end. The shares are those at the coarser mesh's points, by the states' weights in the atoms' spheres.

#### Energy loss and films

A fast electron loses energy in proportion to −Im(1/ε), which peaks at a plasmon, where ε₁ passes through zero. A peak at which ε₁ stays far from zero comes from transitions between bands, and the main plasmon can lie above the range shown. Local fields, which are left out, move such peaks, and transitions above 30 eV count here only by their static part. The curve is highest near the end of its range, and isn't reliable there, since local fields can damp such a rise strongly and the calculated bands are running out.

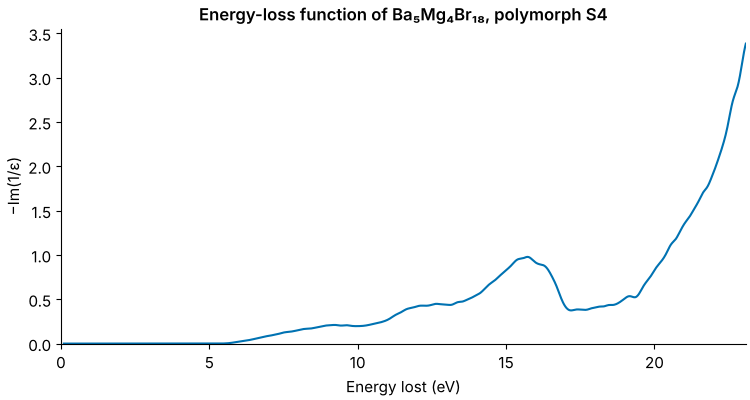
The loss function of the mean permittivity, as fast electrons would see it at small angles, moved up by 0.47 eV to HSE06's gap, smoothed by 0.1 eV.

| Peak (eV) | −Im(1/ε) | ε₁ there | ε₂ there |
| --- | --- | --- | --- |
| 15.72 | 0.98 | 0.18 | 0.99 |

A free-standing film of thickness d passes the share |(1 − r²) e^(iδ) / (1 − r² e^(2iδ))|² of the light, with r = (√ε − 1)/(√ε + 1) and δ = 2π √ε d/λ. The table gives it in %, for the mean permittivity.

| Wavelength (nm) | 50 nm | 200 nm | 1000 nm |
| --- | --- | --- | --- |
| 193 | 9.0 | 0.0 | 0.0 |
| 248 | 92.5 | 57.7 | 95.3 |
| 355 | 64.9 | 77.7 | 76.4 |
| 405 | 65.4 | 98.3 | 75.0 |
| 486 | 68.8 | 68.4 | 99.4 |
| 589 | 73.9 | 75.9 | 67.3 |
| 656 | 77.0 | 89.7 | 87.3 |
| 1064 | 88.6 | 77.6 | 68.9 |
| 1550 | 94.1 | 68.8 | 69.9 |
| 2500 | 97.6 | 77.1 | 68.9 |

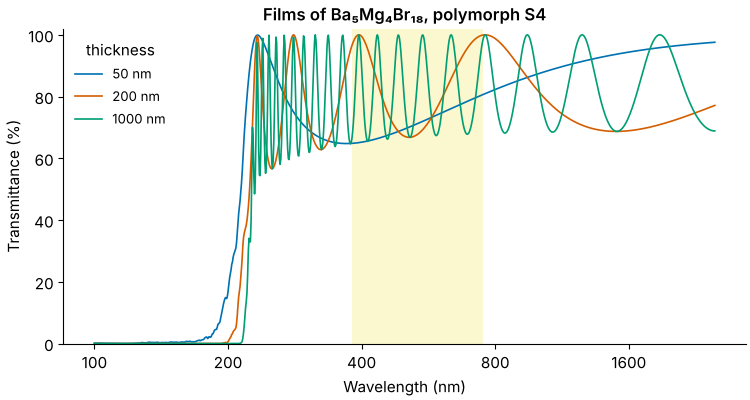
The transmittance of free-standing films of fine grains, with their interference fringes, moved up by 0.47 eV to HSE06's gap. Yellow marks the visible range.

#### Refractive index

Under the gap the principal indices are the roots of the tensor's eigenvalues, and the birefringence is the greatest less the least. The lattice's part, which lowers the index in the infrared, is left out.

| Wavelength (nm) | Least | Middle | Greatest | Mean | Birefringence |
| --- | --- | --- | --- | --- | --- |
| 248 | 2.207 | 2.212 | 2.247 | 2.222 | 0.040 |
| 355 | 1.991 | 1.997 | 2.011 | 2.000 | 0.020 |
| 405 | 1.958 | 1.964 | 1.976 | 1.966 | 0.018 |
| 486 | 1.928 | 1.934 | 1.944 | 1.935 | 0.017 |
| 589 | 1.907 | 1.914 | 1.923 | 1.915 | 0.016 |
| 656 | 1.899 | 1.906 | 1.915 | 1.907 | 0.015 |
| 1064 | 1.880 | 1.887 | 1.894 | 1.887 | 0.014 |
| 1550 | 1.874 | 1.881 | 1.888 | 1.881 | 0.014 |
| 2500 | 1.870 | 1.877 | 1.884 | 1.877 | 0.014 |
| 5000 | 1.869 | 1.876 | 1.883 | 1.876 | 0.014 |

The Abbe number is (n₅₈₉ − 1)/(n₄₈₆ − n₆₅₆) = 0.9150/0.02858 = 32. Infrared phonons and excitons, which are missing, would both lower it.

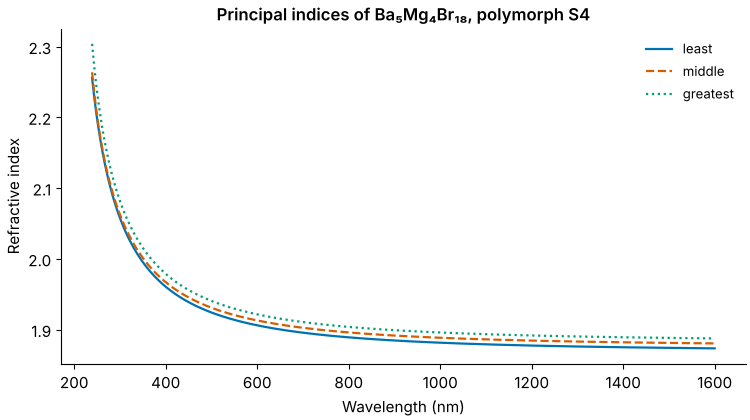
The three principal refractive indices where the crystal doesn't absorb by direct transitions, moved up by 0.47 eV to HSE06's gap. The lattice's part is left out.

Up to 3.96 eV the mean permittivity fits Sellmeier's form n² = 1.7045 + 1.8127 λ²/(λ² − 0.02646), with λ in µm, and misses by 2.4e-04 as a root mean square. From it come the group index, n − λ dn/dλ, and the dispersion of the group velocity, λ³/(2πc²) d²n/dλ². The lattice's part, which turns the dispersion negative in the infrared, is left out.

| Wavelength (nm) | Index | Group index | Dispersion (fs²/mm) |
| --- | --- | --- | --- |
| 355 | 2.000 | 2.305 | 750 |
| 405 | 1.966 | 2.178 | 555 |
| 486 | 1.935 | 2.068 | 393 |
| 589 | 1.915 | 2.000 | 290 |
| 656 | 1.907 | 1.973 | 249 |
| 1064 | 1.887 | 1.910 | 137 |
| 1550 | 1.881 | 1.892 | 91 |
| 2500 | 1.877 | 1.882 | 55 |

#### Excitons

The band structure's run gave the edges' curvatures along x, y and z, as inverse masses in units of the free electron's: 1.270, 0.546, 0.745 for holes and 3.034, 2.688, 2.845 for electrons. Their means are 0.854 and 2.856, so the reduced mass is μ = 1/(0.854 + 2.856) = 0.270. With the electronic permittivity ε = 3.52, the hydrogen model binds an exciton by 13.606 eV × μ/ε² = 297 meV, at a radius of 0.529 Å × ε/μ = 6.9 Å. That radius is under 8 Å, the least at which the model is trusted here, so the number only says that the exciton is tightly bound.

#### Error bars

Each value was found again from the coarser mesh's spectrum, and with the gap raised by its own error bar. Its error bar is the root of the sum of the two changes' squares. That covers the sampling of the Brillouin zone alone. The last column has each value with r²SCAN+rVV10's own gap, and so shows how much it hangs on the functional. Neither covers excitons, local fields or the lattice's motion.

|  | Finer mesh | Coarser mesh | Gap raised by its error bar | ± | With no shift |
| --- | --- | --- | --- | --- | --- |
| Mean electronic permittivity after the shift | 3.517 | 3.519 | 3.508 | 0.009 | 3.652 |
| Least principal permittivity | 3.491 | 3.493 | 3.482 | 0.009 | 3.624 |
| Greatest principal permittivity | 3.543 | 3.546 | 3.534 | 0.010 | 3.681 |
| Mean index at 589 nm | 1.9150 | 1.9156 | 1.9121 | 0.0029 | 1.9583 |
| Birefringence at 589 nm without local fields | 0.0156 | 0.0159 | 0.0155 | 0.0003 | 0.0171 |
| Abbe number | 32.0 | 31.9 | 32.3 | 0.3 | 27.7 |
| Energy at which absorption first reaches 1 per µm (eV) | 5.586 | 5.498 | 5.618 | 0.093 | 5.122 |
| Absorption 0.5 eV above the least direct gap (1/µm) | 5.35 | 8.20 | 5.37 | 2.85 | 4.88 |
| Absorption 1 eV above the least direct gap (1/µm) | 25.96 | 24.70 | 26.02 | 1.26 | 23.83 |
| Reflectance at 589 nm (%) | 9.85 | 9.86 | 9.81 | 0.04 | 10.49 |

The error bar of HSE06's gaps is the 0.0331 eV between its two meshes, and covers the mesh alone.

#### Limits

The shift rests on HSE06. Another hybrid can give another gap, which the error bars don't cover.

The exciton's radius is too small for the hydrogen model, so its binding is only a rough size.

Local fields differ between the axes, so they can change the birefringence by far more than its error bar here. A self-consistent response to a field includes them, and this spectrum doesn't.



## Carrier masses of Ba5Mg4Br18 (S4)

The bands are VASP's, in r²SCAN, with a Hubbard U where the polymorph has one.

The values are those of state S4, which stands for the polymorph.

### The bands

The cell, in Å, is the one relaxed in r²SCAN+rVV10, with 27 atoms. Tensors below are in its Cartesian frame, directions in square brackets are the nearest short multiples of its vectors, within 8°, and k-points are fractions of its reciprocal vectors.

```
    9.0685     0.0117     0.0143
    0.1487     9.5668     0.0167
    2.2277     2.0772     9.4694
```

The density was found in r²SCAN without spin–orbit coupling, in VASP, with plane waves to 500 eV on a 3×3×3 mesh. rVV10, which serves the forces, is left out.

VASP printed these iterations, with the energy, its change and the residuals:

```
       N       E                     dE             d eps       ncg     rms          rms(c)
DAV:   1    -0.451884212263E+03   -0.45188E+03   -0.62837E+00  3752   0.846E+00    0.166E+00
DAV:   2    -0.451879432387E+03    0.47799E-02   -0.46908E-01  5648   0.416E+00    0.110E+00
DAV:   3    -0.451837188653E+03    0.42244E-01   -0.23776E-01  4440   0.122E+00    0.306E-01
DAV:   4    -0.451838828437E+03   -0.16398E-02   -0.37555E-02  4488   0.607E-01    0.211E-01
DAV:   5    -0.451838690015E+03    0.13842E-03   -0.24574E-03  5040   0.192E-01    0.107E-01
DAV:   6    -0.451838799685E+03   -0.10967E-03   -0.78289E-04  4264   0.855E-02    0.389E-02
DAV:   7    -0.451838803225E+03   -0.35405E-05   -0.51977E-04  4664   0.703E-02    0.258E-02
DAV:   8    -0.451838784525E+03    0.18700E-04   -0.61986E-05  2600   0.373E-02    0.111E-02
DAV:   9    -0.451838783928E+03    0.59708E-06   -0.27033E-05  2456   0.379E-02
   1 F= -.45183878E+03 E0= -.45183878E+03  d E =-.139212E-16
```

Transport needs the bands' slopes within a few kT of each edge, which a uniform mesh smooths over where a valley is narrow. So the levels were found on a 6×6×6 mesh, and its spacing was then halved, up to three times, wherever a band bends sharply near an edge. That gave 165 distinct k-points, 112 of them on the uniform mesh. 26 valence and 11 conduction bands come within 1.2 eV of the edges, and BoltzTraP2 fitted each by a Fourier series that reaches 105 Å in real space. The density, the levels and the fit took 1742 s on 16 CPUs (AMD EPYC).

These are the levels in eV that VASP returned at the 160 k-points that come nearest to either edge, with the nearest first. V1 is the highest valence level and C1 the lowest conduction level.

| k | V3 | V2 | V1 | C1 | C2 | C3 |
| --- | --- | --- | --- | --- | --- | --- |
| (0, 0, 0) | 0.6901 | 0.7630 | 0.8399 | 5.7206 | 6.1336 | 6.1957 |
| (0, 0.083, 0.083) | 0.6795 | 0.7480 | 0.8343 | 5.7691 | 6.1347 | 6.2014 |
| (0.083, 0, 0.083) | 0.6856 | 0.7356 | 0.8321 | 5.7760 | 6.1194 | 6.2182 |
| (0, 0.083, 0) | 0.6872 | 0.7607 | 0.8319 | 5.7515 | 6.1185 | 6.2108 |
| (0, 0, 0.083) | 0.6833 | 0.7449 | 0.8315 | 5.7529 | 6.1100 | 6.2324 |
| (0.083, −0.083, 0) | 0.6901 | 0.7555 | 0.8296 | 5.7856 | 6.1287 | 6.1936 |
| (0.083, −0.083, 0.083) | 0.6935 | 0.7354 | 0.8288 | 5.8136 | 6.0980 | 6.2387 |
| (0.083, 0, 0.167) | 0.6629 | 0.7097 | 0.8246 | 5.8511 | 6.1005 | 6.2636 |
| (0.083, 0.083, 0.167) | 0.6564 | 0.7064 | 0.8244 | 5.8570 | 6.1233 | 6.2361 |
| (0, 0.167, 0.083) | 0.6745 | 0.7452 | 0.8230 | 5.8401 | 6.1321 | 6.1968 |
| (0.083, −0.167, 0) | 0.6892 | 0.7500 | 0.8224 | 5.8633 | 6.1079 | 6.2152 |
| (0.083, 0.083, 0.083) | 0.6762 | 0.7352 | 0.8223 | 5.7960 | 6.1305 | 6.2066 |
| (0, 0.083, 0.167) | 0.6561 | 0.7172 | 0.8215 | 5.8457 | 6.1183 | 6.2421 |
| (0.083, 0, 0) | 0.6850 | 0.7579 | 0.8197 | 5.7600 | 6.1332 | 6.1933 |
| (0, 0.167, 0.167) | 0.6568 | 0.7211 | 0.8181 | 5.8974 | 6.1475 | 6.2034 |
| (0.083, −0.167, −0.083) | 0.6783 | 0.7453 | 0.8179 | 5.8805 | 6.1462 | 6.1850 |
| (0, 0.083, −0.083) | 0.6826 | 0.7394 | 0.8160 | 5.7955 | 6.0872 | 6.2578 |
| (0.167, 0, 0.167) | 0.6738 | 0.6948 | 0.8146 | 5.9250 | 6.1201 | 6.2417 |
| (0.083, −0.083, −0.083) | 0.6795 | 0.7472 | 0.8145 | 5.8173 | 6.1414 | 6.1904 |
| (0.083, −0.083, 0.167) | 0.6799 | 0.7104 | 0.8143 | 5.8957 | 6.0853 | 6.2740 |
| (0.083, 0.167, 0.167) | 0.6595 | 0.7056 | 0.8140 | 5.9124 | 6.1335 | 6.2078 |
| (0, 0, 0.167) | 0.6525 | 0.7091 | 0.8137 | 5.8436 | 6.0887 | 6.2829 |
| (0.083, −0.167, 0.083) | 0.6937 | 0.7333 | 0.8136 | 5.8975 | 6.0897 | 6.2457 |
| (0, 0.167, 0) | 0.6800 | 0.7538 | 0.8127 | 5.8364 | 6.0993 | 6.2196 |
| (0.083, 0.083, 0.25) | 0.6339 | 0.6998 | 0.8106 | 5.9657 | 6.1186 | 6.2638 |
| (0.167, 0, 0.083) | 0.6800 | 0.7149 | 0.8082 | 5.8706 | 6.1320 | 6.2018 |
| (0.167, −0.167, 0) | 0.6911 | 0.7402 | 0.8074 | 5.9500 | 6.1114 | 6.2224 |
| (0.083, 0.167, 0.25) | 0.6400 | 0.6915 | 0.8069 | 6.0008 | 6.1404 | 6.2165 |
| (0.083, 0.167, 0.083) | 0.6699 | 0.7339 | 0.8052 | 5.8688 | 6.1163 | 6.2043 |
| (0.083, 0, 0.25) | 0.6394 | 0.7063 | 0.8051 | 5.9714 | 6.0957 | 6.2889 |
| (0, 0.25, 0.167) | 0.6605 | 0.7171 | 0.8049 | 5.9815 | 6.1496 | 6.1899 |
| (0, 0.25, 0.083) | 0.6709 | 0.7359 | 0.8042 | 5.9463 | 6.1135 | 6.1974 |
| (0.083, −0.25, 0) | 0.6842 | 0.7409 | 0.8042 | 5.9695 | 6.1001 | 6.2221 |
| (0.083, −0.167, −0.167) | 0.6628 | 0.7251 | 0.8026 | 5.9464 | 6.1658 | 6.1932 |
| (0, 0.167, 0.25) | 0.6428 | 0.7052 | 0.8022 | 5.9975 | 6.1499 | 6.2215 |
| (0, 0.083, 0.25) | 0.6340 | 0.7026 | 0.8013 | 5.9670 | 6.1133 | 6.2665 |
| (0.167, −0.083, 0) | 0.6829 | 0.7421 | 0.7997 | 5.8879 | 6.1383 | 6.1832 |
| (0, 0.083, −0.167) | 0.6597 | 0.7032 | 0.7989 | 5.8910 | 6.0742 | 6.3032 |
| (0.167, −0.167, 0.167) | 0.7025 | 0.7101 | 0.7985 | 6.0150 | 6.1147 | 6.2545 |
| (0.083, −0.25, −0.167) | 0.6600 | 0.7254 | 0.7978 | 6.0192 | 6.1550 | 6.2120 |
| (0.083, 0.083, 0) | 0.6759 | 0.7564 | 0.7977 | 5.7935 | 6.1102 | 6.2185 |
| (0, 0.167, −0.083) | 0.6768 | 0.7336 | 0.7964 | 5.8848 | 6.0788 | 6.2478 |
| (0.083, 0, −0.083) | 0.6762 | 0.7418 | 0.7962 | 5.8057 | 6.1065 | 6.2353 |
| (0.167, 0.167, 0.167) | 0.6606 | 0.6830 | 0.7961 | 5.9903 | 6.1285 | 6.2036 |
| (0.083, −0.083, −0.167) | 0.6670 | 0.7132 | 0.7961 | 5.9025 | 6.1227 | 6.2394 |
| (0.083, 0.25, 0.25) | 0.6483 | 0.6870 | 0.7953 | 6.0614 | 6.1491 | 6.1794 |
| (0, 0.25, 0.25) | 0.6490 | 0.7032 | 0.7947 | 6.0511 | 6.1771 | 6.1895 |
| (0.167, 0.083, 0.083) | 0.6686 | 0.7084 | 0.7944 | 5.8932 | 6.1288 | 6.2082 |
| (0, 0, 0.25) | 0.6252 | 0.6977 | 0.7934 | 5.9737 | 6.0879 | 6.2994 |
| (0, 0.25, 0) | 0.6731 | 0.7422 | 0.7928 | 5.9514 | 6.0858 | 6.2119 |
| (0, 0.333, 0.167) | 0.6628 | 0.7097 | 0.7885 | 6.0654 | 6.1345 | 6.1877 |
| (0.083, 0.25, 0.083) | 0.6659 | 0.7291 | 0.7877 | 5.9740 | 6.0924 | 6.1983 |
| (0.167, 0.167, 0.333) | 0.6331 | 0.6799 | 0.7870 | 6.1264 | 6.1745 | 6.2045 |
| (0.167, −0.333, 0) | 0.6860 | 0.7291 | 0.7848 | 6.0569 | 6.1657 | 6.2645 |
| (0.083, 0, −0.167) | 0.6598 | 0.6940 | 0.7832 | 5.9025 | 6.0905 | 6.2877 |
| (0, 0.167, −0.167) | 0.6651 | 0.7021 | 0.7831 | 5.9656 | 6.0865 | 6.2637 |
| (0.167, 0, 0.333) | 0.6394 | 0.7112 | 0.7803 | 6.0990 | 6.1596 | 6.3177 |
| (0, 0.167, 0.333) | 0.6426 | 0.7067 | 0.7801 | 6.1186 | 6.1565 | 6.2213 |
| (0, 0.333, 0) | 0.6725 | 0.7276 | 0.7799 | 6.0435 | 6.0826 | 6.2248 |
| (0.25, 0, 0.083) | 0.6573 | 0.6999 | 0.7791 | 6.0120 | 6.1501 | 6.2019 |
| (0.167, 0, 0) | 0.6704 | 0.7397 | 0.7783 | 5.8700 | 6.1382 | 6.1870 |
| (0.083, 0.167, 0) | 0.6672 | 0.7502 | 0.7778 | 5.8772 | 6.0899 | 6.2167 |
| (0.083, 0.083, −0.083) | 0.6671 | 0.7299 | 0.7767 | 5.8483 | 6.0840 | 6.2570 |
| (0, 0.5, 0) | 0.6883 | 0.7013 | 0.7745 | 6.0313 | 6.1499 | 6.2567 |
| (0, 0.5, 0.167) | 0.6739 | 0.6962 | 0.7736 | 6.0897 | 6.1510 | 6.1778 |
| (0.167, −0.333, −0.167) | 0.6678 | 0.7259 | 0.7733 | 6.1171 | 6.1657 | 6.3176 |
| (0.167, −0.083, −0.083) | 0.6765 | 0.7369 | 0.7731 | 5.9287 | 6.1541 | 6.1842 |
| (0.167, −0.167, −0.167) | 0.6653 | 0.7180 | 0.7730 | 6.0440 | 6.1569 | 6.2339 |
| (0, 0, 0.333) | 0.6251 | 0.6982 | 0.7729 | 6.0752 | 6.1395 | 6.2863 |
| (0, 0.333, 0.333) | 0.6568 | 0.6990 | 0.7702 | 6.1209 | 6.1934 | 6.2293 |
| (0.167, −0.333, 0.167) | 0.6888 | 0.7141 | 0.7700 | 6.0690 | 6.1838 | 6.2440 |
| (0, 0.333, −0.167) | 0.6761 | 0.6994 | 0.7696 | 6.0577 | 6.1283 | 6.2096 |
| (0.333, −0.167, 0.167) | 0.6672 | 0.7113 | 0.7694 | 6.1001 | 6.1964 | 6.3911 |
| (0.25, 0.083, 0.083) | 0.6444 | 0.6929 | 0.7677 | 6.0326 | 6.1470 | 6.2133 |
| (0.167, 0.5, 0) | 0.6800 | 0.7031 | 0.7675 | 6.0397 | 6.2117 | 6.2934 |
| (0.167, 0.333, 0.167) | 0.6583 | 0.6989 | 0.7672 | 6.0848 | 6.1436 | 6.1951 |
| (0.333, 0, 0.167) | 0.6371 | 0.6793 | 0.7664 | 6.1388 | 6.1750 | 6.3043 |
| (0.167, 0.5, −0.167) | 0.6609 | 0.6954 | 0.7660 | 6.0919 | 6.2181 | 6.2993 |
| (0.25, −0.083, 0) | 0.6691 | 0.7237 | 0.7652 | 6.0284 | 6.1402 | 6.2140 |
| (0.167, 0.333, 0.333) | 0.6374 | 0.6791 | 0.7647 | 6.1203 | 6.1614 | 6.2261 |
| (0.167, 0.5, 0.167) | 0.6733 | 0.7014 | 0.7619 | 6.0639 | 6.1988 | 6.2318 |
| (0.333, 0, 0.333) | 0.6310 | 0.6814 | 0.7600 | 6.1466 | 6.2641 | 6.3721 |
| (0.167, 0.083, 0) | 0.6588 | 0.7310 | 0.7592 | 5.9022 | 6.1114 | 6.2188 |
| (0, 0.5, 0.333) | 0.6490 | 0.7008 | 0.7579 | 6.1006 | 6.1963 | 6.2493 |
| (0, 0.167, −0.333) | 0.6439 | 0.6892 | 0.7568 | 6.0600 | 6.2318 | 6.2459 |
| (0.333, 0.5, 0) | 0.6588 | 0.7077 | 0.7554 | 6.1054 | 6.2957 | 6.3825 |
| (0.167, −0.167, 0.333) | 0.6663 | 0.7140 | 0.7547 | 6.1209 | 6.1672 | 6.3365 |
| (0.333, −0.333, 0) | 0.6695 | 0.7349 | 0.7537 | 6.0908 | 6.3021 | 6.3519 |
| (0.333, 0.167, 0.333) | 0.6225 | 0.6503 | 0.7520 | 6.1719 | 6.2186 | 6.3540 |
| (0.333, −0.167, 0) | 0.6681 | 0.7083 | 0.7504 | 6.0985 | 6.2022 | 6.3451 |
| (0.167, 0, −0.083) | 0.6708 | 0.7258 | 0.7504 | 5.9209 | 6.1200 | 6.2268 |
| (0.333, −0.333, 0.167) | 0.6633 | 0.7364 | 0.7495 | 6.0896 | 6.2904 | 6.3568 |
| (0, 0, 0.5) | 0.6557 | 0.6969 | 0.7494 | 6.1044 | 6.2100 | 6.3679 |
| (0.167, 0, −0.167) | 0.6667 | 0.6784 | 0.7493 | 6.0007 | 6.1279 | 6.2776 |
| (0.25, 0, 0) | 0.6619 | 0.7152 | 0.7491 | 6.0182 | 6.1685 | 6.1836 |
| (0, 0.333, −0.333) | 0.6562 | 0.7089 | 0.7487 | 6.0890 | 6.1619 | 6.2765 |
| (0.167, 0.333, 0) | 0.6652 | 0.7146 | 0.7484 | 6.0421 | 6.1359 | 6.2958 |
| (0.167, −0.167, −0.333) | 0.6443 | 0.6815 | 0.7476 | 6.1791 | 6.1818 | 6.3044 |
| (0.333, 0.167, 0.167) | 0.6423 | 0.6667 | 0.7469 | 6.1361 | 6.2105 | 6.3162 |
| (0.167, 0.333, 0.5) | 0.6318 | 0.6850 | 0.7468 | 6.1057 | 6.1900 | 6.3425 |
| (0.167, 0.167, 0) | 0.6530 | 0.7291 | 0.7466 | 5.9728 | 6.0939 | 6.2226 |
| (0, 0.5, 0.5) | 0.6496 | 0.7002 | 0.7457 | 6.0942 | 6.2274 | 6.3098 |
| (0.167, 0.5, 0.333) | 0.6544 | 0.6967 | 0.7453 | 6.1260 | 6.1605 | 6.2489 |
| (0.167, 0.5, −0.333) | 0.6644 | 0.6937 | 0.7451 | 6.0938 | 6.2587 | 6.3714 |
| (0, 0.333, 0.5) | 0.6470 | 0.7119 | 0.7427 | 6.1031 | 6.2093 | 6.3446 |
| (0.167, 0.333, −0.167) | 0.6589 | 0.6935 | 0.7422 | 6.0791 | 6.1457 | 6.3664 |
| (0.5, 0.5, 0) | 0.6417 | 0.7160 | 0.7420 | 6.1785 | 6.2947 | 6.4143 |
| (0.167, 0.167, 0.5) | 0.6354 | 0.7025 | 0.7414 | 6.1156 | 6.2188 | 6.3584 |
| (0.167, −0.333, −0.333) | 0.6545 | 0.7168 | 0.7407 | 6.1155 | 6.2844 | 6.3331 |
| (0.167, 0, −0.333) | 0.6471 | 0.6639 | 0.7396 | 6.0834 | 6.2951 | 6.3096 |
| (0.167, −0.333, 0.333) | 0.6791 | 0.7062 | 0.7391 | 6.1453 | 6.1731 | 6.2427 |
| (0, 0.167, 0.5) | 0.6484 | 0.7174 | 0.7387 | 6.1152 | 6.2462 | 6.2695 |
| (0.333, 0.5, 0.167) | 0.6562 | 0.7139 | 0.7384 | 6.1077 | 6.2536 | 6.3868 |
| (0.333, 0.5, −0.167) | 0.6537 | 0.7060 | 0.7379 | 6.1415 | 6.3431 | 6.3879 |
| (0.333, −0.167, 0.333) | 0.6485 | 0.7181 | 0.7379 | 6.1485 | 6.2293 | 6.4390 |
| (0.167, −0.167, 0.5) | 0.6407 | 0.6822 | 0.7374 | 6.1602 | 6.2219 | 6.3167 |
| (0.167, 0, 0.5) | 0.6357 | 0.7039 | 0.7352 | 6.1099 | 6.2681 | 6.3505 |
| (0.167, 0.167, −0.167) | 0.6488 | 0.6811 | 0.7346 | 6.0281 | 6.1704 | 6.2942 |
| (0.5, 0.333, 0) | 0.6469 | 0.6891 | 0.7341 | 6.1631 | 6.2952 | 6.4089 |
| (0.167, 0.5, 0.5) | 0.6381 | 0.6966 | 0.7334 | 6.0810 | 6.2681 | 6.2929 |
| (0.167, 0.333, −0.333) | 0.6327 | 0.6938 | 0.7332 | 6.1220 | 6.1577 | 6.4203 |
| (0.333, −0.333, −0.167) | 0.6441 | 0.7107 | 0.7330 | 6.1446 | 6.3209 | 6.3502 |
| (0.5, 0.5, 0.167) | 0.6318 | 0.7048 | 0.7324 | 6.1974 | 6.2812 | 6.4271 |
| (0.333, 0.167, 0.5) | 0.6139 | 0.6602 | 0.7314 | 6.1841 | 6.2411 | 6.3805 |
| (0.5, 0.333, −0.167) | 0.6344 | 0.7053 | 0.7294 | 6.1678 | 6.3163 | 6.4065 |
| (0.333, 0.333, 0.167) | 0.6491 | 0.6914 | 0.7268 | 6.1297 | 6.1923 | 6.3873 |
| (0.333, 0.333, 0) | 0.6655 | 0.6912 | 0.7265 | 6.1162 | 6.2236 | 6.4111 |
| (0.333, 0.333, 0.333) | 0.6241 | 0.6682 | 0.7257 | 6.1435 | 6.1892 | 6.4012 |
| (0.333, 0, 0) | 0.6636 | 0.6998 | 0.7254 | 6.1219 | 6.1742 | 6.2942 |
| (0.5, 0.167, −0.167) | 0.6490 | 0.6634 | 0.7241 | 6.1691 | 6.2784 | 6.3971 |
| (0.333, 0.333, −0.167) | 0.6521 | 0.6668 | 0.7240 | 6.1567 | 6.2540 | 6.4254 |
| (0.333, −0.333, 0.333) | 0.6561 | 0.7105 | 0.7222 | 6.1453 | 6.2622 | 6.3818 |
| (0.167, −0.333, 0.5) | 0.6503 | 0.7096 | 0.7208 | 6.1172 | 6.2517 | 6.3197 |
| (0.167, 0.167, −0.333) | 0.6418 | 0.6905 | 0.7207 | 6.0749 | 6.2354 | 6.3849 |
| (0.333, 0.333, 0.5) | 0.6183 | 0.6713 | 0.7192 | 6.1399 | 6.2399 | 6.4109 |
| (0.5, 0.167, −0.333) | 0.6155 | 0.6737 | 0.7190 | 6.2084 | 6.2821 | 6.4260 |
| (0.333, −0.167, −0.167) | 0.6542 | 0.6765 | 0.7188 | 6.1636 | 6.2360 | 6.3453 |
| (0.333, −0.333, −0.333) | 0.6231 | 0.6704 | 0.7174 | 6.1557 | 6.3392 | 6.3933 |
| (0.333, 0, 0.5) | 0.6216 | 0.6885 | 0.7167 | 6.1561 | 6.3272 | 6.3749 |
| (0.5, 0, 0.333) | 0.6218 | 0.6521 | 0.7159 | 6.2222 | 6.2845 | 6.3657 |
| (0.333, 0.333, −0.333) | 0.6356 | 0.6701 | 0.7149 | 6.1748 | 6.2623 | 6.3969 |
| (0.333, −0.167, 0.5) | 0.6251 | 0.6730 | 0.7146 | 6.1985 | 6.2619 | 6.4052 |
| (0.5, 0, 0.5) | 0.6039 | 0.6579 | 0.7137 | 6.2000 | 6.3390 | 6.3862 |
| (0.333, 0.167, 0) | 0.6596 | 0.6962 | 0.7122 | 6.1147 | 6.2007 | 6.3511 |
| (0.333, −0.167, −0.333) | 0.6275 | 0.6371 | 0.7116 | 6.2167 | 6.2555 | 6.3603 |
| (0.333, 0.5, 0.333) | 0.6417 | 0.6990 | 0.7101 | 6.1374 | 6.2120 | 6.4314 |
| (0.5, 0.333, 0.167) | 0.6365 | 0.6872 | 0.7101 | 6.2149 | 6.2471 | 6.3811 |
| (0.333, −0.333, 0.5) | 0.6356 | 0.6663 | 0.7099 | 6.1658 | 6.2636 | 6.4405 |
| (0.333, 0.5, −0.333) | 0.6279 | 0.7025 | 0.7095 | 6.1322 | 6.3400 | 6.4321 |
| (0.5, 0.167, 0) | 0.6645 | 0.6769 | 0.7069 | 6.1590 | 6.2559 | 6.3735 |
| (0.5, 0, 0.167) | 0.6564 | 0.6603 | 0.7062 | 6.1953 | 6.2408 | 6.3540 |
| (0.5, 0.333, −0.333) | 0.6265 | 0.7023 | 0.7049 | 6.2051 | 6.2755 | 6.4499 |
| (0.5, 0.5, 0.333) | 0.6263 | 0.6832 | 0.7047 | 6.1934 | 6.2597 | 6.4569 |
| (0.333, 0.5, 0.5) | 0.6297 | 0.6863 | 0.7029 | 6.1168 | 6.2659 | 6.4662 |
| (0.333, 0.167, −0.333) | 0.6193 | 0.6630 | 0.7026 | 6.1814 | 6.2686 | 6.3945 |
| (0.5, 0.167, 0.5) | 0.6077 | 0.6715 | 0.7011 | 6.2228 | 6.3018 | 6.3974 |
| (0.333, 0, −0.333) | 0.6333 | 0.6548 | 0.7009 | 6.1714 | 6.3052 | 6.3417 |
| (0.333, 0, −0.167) | 0.6642 | 0.6697 | 0.6974 | 6.1424 | 6.2342 | 6.3736 |
| (0.5, 0.167, 0.333) | 0.6174 | 0.6592 | 0.6954 | 6.2286 | 6.2811 | 6.3694 |
| (0.5, 0.167, 0.167) | 0.6496 | 0.6730 | 0.6927 | 6.2142 | 6.2345 | 6.3459 |

BoltzTraP2 returned 0.8399 eV for the valence band's top and 5.7206 eV for the conduction band's bottom. Their difference is a gap of 4.881 eV, against 4.811 eV in the run that relaxed the cell, which had rVV10 and other settings. A semilocal gap is too narrow, and a hybrid functional widens it by mixing in exact exchange. In separate runs in our DFT code, the dielectric-dependent hybrid of r²SCAN made this state's gap 1.926 eV wider than r²SCAN did, so for transport the two sides were moved that much further apart. That matters only for carriers that heat excites across it, and leaves the masses as they are.

A series can swing between its points, so 24 further k-points beside the edges were calculated and kept out of the fit:

| k | V1 calculated | V1 fitted | C1 calculated | C1 fitted |
| --- | --- | --- | --- | --- |
| (0.005, −0.012, −0.007) | 0.8398 | 0.8398 | 5.7215 | 5.7215 |
| (−0.026, −0.009, 0.019) | 0.8348 | 0.8347 | 5.7282 | 5.7283 |
| (−0.016, 0.032, −0.047) | 0.8361 | 0.8362 | 5.7381 | 5.7381 |
| (−0.068, 0.059, 0.038) | 0.8269 | 0.8269 | 5.7677 | 5.7680 |
| (0.005, −0.012, 0.159) | 0.8149 | 0.8149 | 5.8363 | 5.8362 |
| (−0.026, −0.009, 0.185) | 0.8001 | 0.8003 | 5.8857 | 5.8862 |
| (−0.016, 0.032, 0.12) | 0.8240 | 0.8240 | 5.7881 | 5.7883 |
| (−0.068, 0.059, 0.205) | 0.7909 | 0.7919 | 5.9363 | 5.9372 |
| (0.005, 0.155, −0.007) | 0.8129 | 0.8127 | 5.8245 | 5.8245 |
| (−0.026, 0.158, 0.019) | 0.8232 | 0.8233 | 5.8242 | 5.8240 |
| (−0.016, 0.199, −0.047) | 0.8003 | 0.8006 | 5.8987 | 5.8984 |
| (−0.068, 0.226, 0.038) | 0.8121 | 0.8119 | 5.9273 | 5.9282 |
| (0.005, 0.155, 0.159) | 0.8207 | 0.8206 | 5.8794 | 5.8796 |
| (−0.026, 0.158, 0.185) | 0.8124 | 0.8124 | 5.9198 | 5.9187 |
| (−0.016, 0.199, 0.12) | 0.8173 | 0.8173 | 5.8967 | 5.8963 |
| (−0.068, 0.226, 0.205) | 0.7962 | 0.7963 | 6.0182 | 6.0184 |
| (0.171, −0.012, −0.007) | 0.7759 | 0.7762 | 5.8799 | 5.8802 |
| (0.14, −0.009, 0.019) | 0.8011 | 0.8007 | 5.8250 | 5.8242 |
| (0.15, 0.032, −0.047) | 0.7509 | 0.7598 | 5.8755 | 5.8749 |
| (0.099, 0.059, 0.038) | 0.8109 | 0.8103 | 5.7874 | 5.7869 |
| (0.171, −0.012, 0.159) | 0.8140 | 0.8140 | 5.9267 | 5.9263 |
| (0.14, −0.009, 0.185) | 0.8171 | 0.8169 | 5.9182 | 5.9188 |
| (0.15, 0.032, 0.12) | 0.8151 | 0.8158 | 5.8668 | 5.8671 |
| (0.099, 0.059, 0.205) | 0.8193 | 0.8194 | 5.9043 | 5.9052 |

Over all the bands, weighted by how near each level is to its edge, the root mean square miss is 1.6 meV. The series doesn't overshoot the calculated edges.

### Valleys and band edges

A valley is a minimum of a band's distance from the gap. Minima with a barrier of under 15 meV between them count as one valley, which is placed at a point of symmetry if it holds one, and its depth is that of its lowest point. These lie within 0.3 eV of their edge. Copies are those that symmetry makes, less any that are joined in that way, and more copies or bands hold more carriers at the same energy.

| Carriers | k | Depth (eV) | Copies | Bands |
| --- | --- | --- | --- | --- |
| holes | (0, 0, 0) | 0.000 | 1 | 1 |
| holes | (0, 0, 0) | 0.077 | 1 | 1 |
| holes | (0, 0, 0) | 0.218 | 1 | 1 |
| holes | (0.083, 0.042, 0.167) | 0.243 | 2 | 1 |
| holes | (0.5, 0.5, 0) | 0.253 | 1 | 1 |
| electrons | (0, 0, 0) | 0.000 | 1 | 1 |

The highest valence band is 0.15 eV wide among the calculated points, and the lowest conduction band 0.51 eV.

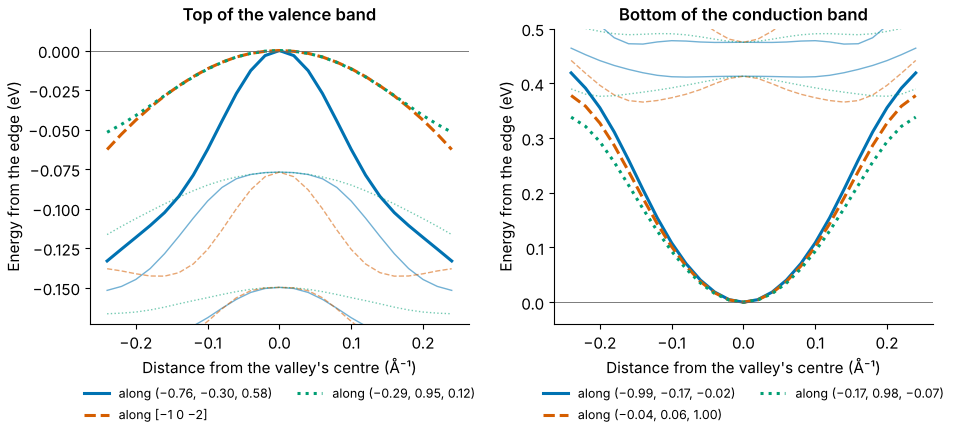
The interpolated bands of Ba5Mg4Br18 (S4) near each edge, in r²SCAN, along the three principal axes of that side's conductivity. Thick lines are the band at the edge, and thin ones any of the next three that come into view. The two panels have their own scales.

The band at the holes' edge, in eV from that edge, through k = (0, 0, 0):

| Distance (Å⁻¹) | Along (−0.76, −0.30, 0.58) | Along [−1 0 −2] | Along (−0.29, 0.95, 0.12) |
| --- | --- | --- | --- |
| −0.24 | −0.1331 | −0.0626 | −0.0517 |
| −0.22 | −0.1256 | −0.0529 | −0.0467 |
| −0.20 | −0.1182 | −0.0440 | −0.0411 |
| −0.18 | −0.1107 | −0.0360 | −0.0349 |
| −0.16 | −0.1025 | −0.0287 | −0.0285 |
| −0.14 | −0.0922 | −0.0223 | −0.0224 |
| −0.12 | −0.0788 | −0.0165 | −0.0167 |
| −0.10 | −0.0625 | −0.0115 | −0.0117 |
| −0.08 | −0.0446 | −0.0074 | −0.0075 |
| −0.06 | −0.0272 | −0.0041 | −0.0041 |
| −0.04 | −0.0127 | −0.0018 | −0.0018 |
| −0.02 | −0.0032 | −0.0005 | −0.0004 |
| 0.00 | 0.0000 | 0.0000 | 0.0000 |
| 0.02 | −0.0032 | −0.0005 | −0.0004 |
| 0.04 | −0.0127 | −0.0018 | −0.0018 |
| 0.06 | −0.0272 | −0.0041 | −0.0041 |
| 0.08 | −0.0446 | −0.0074 | −0.0075 |
| 0.10 | −0.0625 | −0.0115 | −0.0117 |
| 0.12 | −0.0788 | −0.0165 | −0.0167 |
| 0.14 | −0.0922 | −0.0223 | −0.0224 |
| 0.16 | −0.1025 | −0.0287 | −0.0285 |
| 0.18 | −0.1107 | −0.0360 | −0.0349 |
| 0.20 | −0.1182 | −0.0440 | −0.0411 |
| 0.22 | −0.1256 | −0.0529 | −0.0467 |
| 0.24 | −0.1331 | −0.0626 | −0.0517 |

Its rise is its mean move away from the gap at ±0.04 Å⁻¹, and a parabola has m/mₑ = 3.81 eV Å² × k² over that rise. These masses are the fitted series' at this one point, and the next section's average over all the warm carriers.

| Along | Rise (meV) | Mass (mₑ) |
| --- | --- | --- |
| (−0.76, −0.30, 0.58) | 12.70 | 0.48 |
| [−1 0 −2] | 1.80 | 3.4 |
| (−0.29, 0.95, 0.12) | 1.80 | 3.4 |

The band at the electrons' edge, in eV from that edge, through k = (0, 0, 0):

| Distance (Å⁻¹) | Along (−0.99, −0.17, −0.02) | Along (−0.04, 0.06, 1.00) | Along (−0.17, 0.98, −0.07) |
| --- | --- | --- | --- |
| −0.24 | 0.4191 | 0.3778 | 0.3383 |
| −0.22 | 0.3913 | 0.3583 | 0.3214 |
| −0.20 | 0.3555 | 0.3274 | 0.2934 |
| −0.18 | 0.3112 | 0.2866 | 0.2561 |
| −0.16 | 0.2600 | 0.2393 | 0.2139 |
| −0.14 | 0.2060 | 0.1902 | 0.1709 |
| −0.12 | 0.1541 | 0.1433 | 0.1301 |
| −0.10 | 0.1085 | 0.1015 | 0.0931 |
| −0.08 | 0.0706 | 0.0661 | 0.0611 |
| −0.06 | 0.0406 | 0.0379 | 0.0351 |
| −0.04 | 0.0185 | 0.0171 | 0.0158 |
| −0.02 | 0.0047 | 0.0043 | 0.0040 |
| 0.00 | 0.0000 | 0.0000 | 0.0000 |
| 0.02 | 0.0047 | 0.0043 | 0.0040 |
| 0.04 | 0.0185 | 0.0171 | 0.0158 |
| 0.06 | 0.0406 | 0.0379 | 0.0351 |
| 0.08 | 0.0706 | 0.0661 | 0.0611 |
| 0.10 | 0.1085 | 0.1015 | 0.0931 |
| 0.12 | 0.1541 | 0.1433 | 0.1301 |
| 0.14 | 0.2060 | 0.1902 | 0.1709 |
| 0.16 | 0.2600 | 0.2393 | 0.2139 |
| 0.18 | 0.3112 | 0.2866 | 0.2561 |
| 0.20 | 0.3555 | 0.3274 | 0.2934 |
| 0.22 | 0.3913 | 0.3583 | 0.3214 |
| 0.24 | 0.4191 | 0.3778 | 0.3383 |

Its rises and masses are found in the same way.

| Along | Rise (meV) | Mass (mₑ) |
| --- | --- | --- |
| (−0.99, −0.17, −0.02) | 18.50 | 0.33 |
| (−0.04, 0.06, 1.00) | 17.10 | 0.36 |
| (−0.17, 0.98, −0.07) | 15.80 | 0.39 |

### Effective masses

The mass that counts for conduction averages over every valley and band that the carriers occupy. With one time τ between collisions, σ = ne²τ/m, so the calculated σ/τ and n give the tensor 1/m without any knowledge of τ.

For holes at 300 K, BoltzTraP2 returned these densities and conductivities, with σ/τ in 10¹⁶ S/(m s):

| Fermi level into the band (eV) | Holes per cm³ | xx | xy | xz | yy | yz | zz |
| --- | --- | --- | --- | --- | --- | --- | --- |
| −0.240 | 1.35×10¹⁶ | 0.0132 | 0.0033 | −0.0045 | 0.0054 | −0.0022 | 0.0110 |
| −0.220 | 2.92×10¹⁶ | 0.0286 | 0.0072 | −0.0098 | 0.0116 | −0.0048 | 0.0238 |
| −0.200 | 6.34×10¹⁶ | 0.0620 | 0.0157 | −0.0213 | 0.0252 | −0.0105 | 0.0516 |
| −0.180 | 1.37×10¹⁷ | 0.1343 | 0.0340 | −0.0461 | 0.0546 | −0.0227 | 0.1118 |
| −0.160 | 2.98×10¹⁷ | 0.2911 | 0.0736 | −0.0998 | 0.1184 | −0.0492 | 0.2422 |
| −0.140 | 6.45×10¹⁷ | 0.6303 | 0.1593 | −0.2161 | 0.2563 | −0.1065 | 0.5245 |
| −0.120 | 1.40×10¹⁸ | 1.3634 | 0.3444 | −0.4670 | 0.5542 | −0.2300 | 1.1348 |
| −0.100 | 3.02×10¹⁸ | 2.9421 | 0.7424 | −1.0056 | 1.1953 | −0.4953 | 2.4495 |
| −0.080 | 6.52×10¹⁸ | 6.3161 | 1.5900 | −2.1494 | 2.5631 | −1.0585 | 5.2621 |
| −0.060 | 1.40×10¹⁹ | 13.4153 | 3.3603 | −4.5229 | 5.4305 | −2.2262 | 11.1917 |
| −0.040 | 2.96×10¹⁹ | 27.8934 | 6.9160 | −9.2222 | 11.2331 | −4.5347 | 23.3319 |
| −0.020 | 6.16×10¹⁹ | 55.7750 | 13.5628 | −17.7246 | 22.2311 | −8.6992 | 46.8711 |

Between those rows, the 1.0×10¹⁷ holes per cm³ of a net doping of 10¹⁷ have this σ/τ, in the same unit:

```
    0.097769     0.024720    -0.033539
    0.024720     0.039759    -0.016524
   -0.033539    -0.016524     0.081352
```

Dividing by ne²/mₑ = 0.2818, also in that unit, gives 1/m in 1/mₑ:

```
    0.34695     0.08772    -0.11902
    0.08772     0.14109    -0.05864
   -0.11902    -0.05864     0.28869
```

Its principal masses are 2.1 along (0.76, 0.30, −0.58), 5.1 along [1 0 2] and 9.3 along (−0.29, 0.95, 0.12). The conductivity mass of grains side by side is their harmonic mean, 3.86 mₑ. The Fermi level lies 0.188 eV from the edge, inside the gap, where one parabolic band of free electrons would hold 1.73×10¹⁶ per cm³. The density-of-states mass is therefore (1.00×10¹⁷/1.73×10¹⁶)^(2/3) = 3.22 mₑ.

With four different tenths of the k-points left out of the fit, though never the two at the edges, the conductivity mass is 3.875, 3.897, 3.872 and 3.866. Its largest change, 0.035 mₑ, is taken as the error from the sampling.

For electrons at 300 K, BoltzTraP2 returned these densities and conductivities, with σ/τ in 10¹⁶ S/(m s):

| Fermi level into the band (eV) | Electrons per cm³ | xx | xy | xz | yy | yz | zz |
| --- | --- | --- | --- | --- | --- | --- | --- |
| −0.160 | 1.16×10¹⁶ | 0.0912 | 0.0023 | 0.0001 | 0.0777 | 0.0005 | 0.0847 |
| −0.140 | 2.50×10¹⁶ | 0.1975 | 0.0051 | 0.0001 | 0.1683 | 0.0011 | 0.1835 |
| −0.120 | 5.42×10¹⁶ | 0.4273 | 0.0110 | 0.0003 | 0.3641 | 0.0024 | 0.3971 |
| −0.100 | 1.17×10¹⁷ | 0.9227 | 0.0238 | 0.0007 | 0.7861 | 0.0051 | 0.8574 |
| −0.080 | 2.51×10¹⁷ | 1.9832 | 0.0511 | 0.0015 | 1.6894 | 0.0111 | 1.8429 |
| −0.060 | 5.36×10¹⁷ | 4.2228 | 0.1090 | 0.0034 | 3.5968 | 0.0241 | 3.9239 |
| −0.040 | 1.12×10¹⁸ | 8.8247 | 0.2287 | 0.0080 | 7.5139 | 0.0517 | 8.1993 |
| −0.020 | 2.27×10¹⁸ | 17.8154 | 0.4648 | 0.0200 | 15.1579 | 0.1096 | 16.5493 |
| 0.000 | 4.35×10¹⁸ | 34.0099 | 0.8970 | 0.0523 | 28.8935 | 0.2266 | 31.5754 |
| +0.020 | 7.75×10¹⁸ | 60.1958 | 1.6106 | 0.1372 | 50.9978 | 0.4485 | 55.8177 |
| +0.040 | 1.27×10¹⁹ | 97.9547 | 2.6650 | 0.3403 | 82.6055 | 0.8411 | 90.6151 |
| +0.060 | 1.94×10¹⁹ | 147.2870 | 4.0823 | 0.7680 | 123.3710 | 1.5048 | 135.7230 |
| +0.080 | 2.77×10¹⁹ | 207.1610 | 5.8540 | 1.5647 | 171.9880 | 2.6259 | 189.8420 |
| +0.100 | 3.75×10¹⁹ | 276.0750 | 7.9310 | 2.9009 | 226.7750 | 4.5463 | 251.2570 |
| +0.120 | 4.90×10¹⁹ | 352.2790 | 10.2084 | 4.9781 | 285.9390 | 7.8053 | 318.1820 |
| +0.140 | 6.21×10¹⁹ | 433.8080 | 12.5352 | 8.0434 | 347.6270 | 13.1511 | 388.8440 |

Between those rows, the 1.0×10¹⁷ electrons per cm³ of a net doping of 10¹⁷ have this σ/τ, in the same unit:

```
    0.7891     0.0203     0.0006
    0.0203     0.6723     0.0044
    0.0006     0.0044     0.7333
```

Dividing by ne²/mₑ = 0.2818, also in that unit, gives 1/m in 1/mₑ:

```
    2.800     0.072     0.002
    0.072     2.386     0.016
    0.002     0.016     2.602
```

Its principal masses are 0.36 along (0.99, 0.17, 0.02), 0.38 along (−0.03, 0.06, 1.00) and 0.42 along (−0.17, 0.98, −0.07). The conductivity mass of grains side by side is their harmonic mean, 0.385 mₑ. The Fermi level lies 0.104 eV from the edge, inside the gap, where one parabolic band of free electrons would hold 4.45×10¹⁷ per cm³. The density-of-states mass is therefore (1.00×10¹⁷/4.45×10¹⁷)^(2/3) = 0.370 mₑ.

With four different tenths of the k-points left out of the fit, though never the two at the edges, the conductivity mass is 0.3854, 0.3863, 0.3844 and 0.3853. Its largest change, 0.0011 mₑ, is taken as the error from the sampling. BoltzTraP2's four fits and sums, for both carriers, took 17 s on 4 CPUs (AMD EPYC).

Hotter carriers reach further from the edge, where a band is no longer a parabola and other valleys begin:

| Carriers | T (K) | Lightest | Middle | Heaviest | Conductivity mass | Density-of-states mass |
| --- | --- | --- | --- | --- | --- | --- |
| holes | 300 | 2.11 | 5.10 | 9.33 | 3.86 | 3.22 |
| holes | 600 | 5.88 | 9.34 | 21.6 | 9.27 | 4.77 |
| holes | 900 | 10.5 | 13.9 | over 30 | 15.2 | 5.52 |
| electrons | 300 | 0.356 | 0.384 | 0.421 | 0.385 | 0.370 |
| electrons | 600 | 0.423 | 0.467 | 0.530 | 0.469 | 0.410 |
| electrons | 900 | 0.677 | 0.766 | 0.930 | 0.778 | 0.551 |

### The undoped crystal

A band holds carriers as N = 2(m kT/2πħ²)^(3/2) levels at its edge would, with m the density-of-states mass above. Heat then excites nᵢ = √(N_c N_v) exp(−E_g/2kT) of each kind. The gap is 4.881 + 1.926 = 6.807 eV, with the correction from the dielectric-dependent hybrid of r²SCAN, and is kept at its value for atoms at rest. Hybrids differ in how much exact exchange they mix in, and so in the gap. In the calculation of this polymorph's optics, HSE06 widens it by 5.285 − 4.811 = 0.474 eV. That would multiply nᵢ at 300 K by exp((1.926 − 0.474) eV/2kT), which is about 1.6×10¹², and shows how uncertain nᵢ is.

| T (K) | N_c (per cm³) | N_v (per cm³) | E_g/2kT | nᵢ (per cm³) | Fermi level above the valence top (eV) |
| --- | --- | --- | --- | --- | --- |
| 300 | 5.64×10¹⁸ | 1.45×10²⁰ | 131.65 | 1.92×10⁻³⁸ | 3.445 |
| 600 | 1.87×10¹⁹ | 7.40×10²⁰ | 65.82 | 3.04×10⁻⁹ | 3.498 |
| 900 | 5.34×10¹⁹ | 1.69×10²¹ | 43.88 | 26.3 | 3.537 |

### The Hall effect

With one kind of carrier alone, a Hall measurement gives n/r in place of the carriers' density n. With one time between collisions, the factor r is 1 for a single parabolic band, and departs from it where bands are warped or where light and heavy carriers conduct together. The sums were taken on a mesh of 55×55×55. For each carrier, S is the sum of v²(−∂f/∂E) along an axis, in 1/mₑ, and A is that of the slopes times the band's curvature in the plane of two axes, in 1/mₑ². For a field along axis 3, r₃ = A₁₂/(S₁S₂), and likewise for the others. None is given where the carriers would have to move along an axis with a mass over 3, since they would hop. A time that changes with energy would raise r. The fit and these sums took 17 s on 16 CPUs (AMD EPYC).

For electrons, axes 1, 2 and 3 lie along (−0.99, −0.17, −0.02), (−0.03, 0.06, 1.00) and (−0.16, 0.98, −0.07).

| T (K) | Per cm³ | S₁ | S₂ | S₃ | A₂₃ | A₁₃ | A₁₂ | r₁ | r₂ | r₃ |
| --- | --- | --- | --- | --- | --- | --- | --- | --- | --- | --- |
| 300 | 10¹⁷ | 2.815 | 2.602 | 2.374 | 6.203 | 6.705 | 7.345 | 1.00 | 1.00 | 1.00 |
| 300 | 10¹⁹ | 2.757 | 2.542 | 2.306 | 5.888 | 6.380 | 7.029 | 1.00 | 1.00 | 1.00 |
| 300 | 10²⁰ | 2.245 | 1.986 | 1.711 | 3.520 | 3.996 | 4.595 | 1.04 | 1.04 | 1.03 |
| 600 | 10¹⁷ | 2.358 | 2.140 | 1.895 | 4.521 | 4.966 | 5.548 | 1.12 | 1.11 | 1.10 |
| 600 | 10¹⁹ | 2.285 | 2.067 | 1.819 | 4.257 | 4.694 | 5.266 | 1.13 | 1.13 | 1.12 |
| 600 | 10²⁰ | 1.695 | 1.497 | 1.242 | 2.471 | 2.806 | 3.263 | 1.34 | 1.33 | 1.29 |
| 900 | 10¹⁷ | 1.470 | 1.295 | 1.095 | 2.311 | 2.586 | 2.962 | 1.63 | 1.61 | 1.56 |
| 900 | 10¹⁹ | 1.426 | 1.253 | 1.054 | 2.194 | 2.461 | 2.828 | 1.67 | 1.64 | 1.58 |
| 900 | 10²⁰ | 1.129 | 0.9713 | 0.7865 | 1.456 | 1.666 | 1.964 | 1.92 | 1.88 | 1.79 |

### Limits

A mass's error bar is its largest change when a tenth of the k-points is left out of the fit. That covers the sampling alone, and not the functional or the model. Spin–orbit coupling is left out of S4, though heavy elements make up much of a band edge in the run that relaxed the cell, so that side's mass is uncertain. No Boltzmann mobility is given for holes. The holes' conductivity mass is over 3 electron masses, so they would go only about an atomic spacing between collisions, and band transport doesn't describe them. No Boltzmann mobility is given for electrons. It would need the static permittivity and the elastic constants of this cell from DFT. Whether the crystal can be doped is a question for its defects.

## Thermoelectric transport in Ba5Mg4Br18 (S4)

The bands are VASP's, in r²SCAN, with a Hubbard U where the polymorph has one.

The values are those of state S4, which stands for the polymorph. The bands, and any rates of scattering, are those of the calculation of the carriers.

### From the bands alone

The Seebeck coefficient S is the mean entropy that a carrier takes with it, over its charge. It depends on how the time between collisions changes with energy, and not on its size, so with few carriers, all of one kind, the bands nearly settle it. Rigid bands are filled to each doping. Two simple models show how much it hangs on the scattering: one time for all carriers, and a rate in proportion to the density of states, as sound waves give. σ/τ is the conductivity for each second of that one time. A mean S is tr(σS)/tr σ, in which each direction counts by its conductivity, so off-diagonal terms can put it outside the three entries shown. The second model's rate can turn the sign of S, which is that model's doing and no prediction. Where heat excites about as many carriers as the doping gives, electrons and holes cancel in S, which then hangs on the gap and on the ratio of their times.

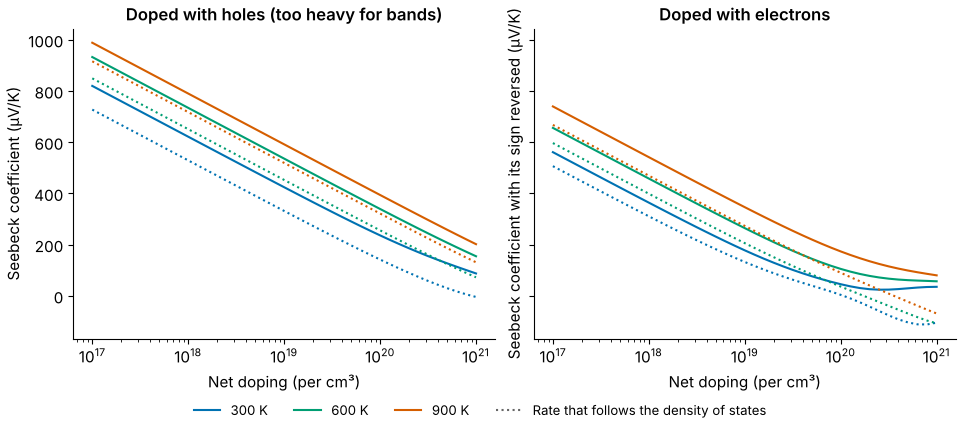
The Seebeck coefficient of Ba5Mg4Br18 (S4) from its bands alone, for grains side by side. Solid lines give every carrier the same time between collisions, and dotted ones a rate of scattering in proportion to the density of states. Where the carriers are too heavy for bands, the values are only formal.

With holes, which are too heavy for band transport, so that these are formal values, BoltzTraP2's sums give the following, with S in μV/K:

| T (K) | Net doping per cm³ | Fermi level into the band (eV) | S xx | S yy | S zz | Mean S | Mean S in the second model | σ/τ (S/(m s)) |
| --- | --- | --- | --- | --- | --- | --- | --- | --- |
| 300 | 10¹⁷ | −0.188 | +833 | +813 | +840 | +820 | +727 | 7.30×10¹⁴ |
| 300 | 3×10¹⁷ | −0.160 | +738 | +719 | +745 | +725 | +633 | 2.19×10¹⁵ |
| 300 | 10¹⁸ | −0.129 | +634 | +615 | +641 | +622 | +529 | 7.29×10¹⁵ |
| 300 | 3×10¹⁸ | −0.100 | +540 | +521 | +547 | +527 | +435 | 2.18×10¹⁶ |
| 300 | 10¹⁹ | −0.069 | +437 | +418 | +444 | +424 | +332 | 7.20×10¹⁶ |
| 300 | 3×10¹⁹ | −0.040 | +344 | +326 | +351 | +332 | +239 | 2.11×10¹⁷ |
| 300 | 10²⁰ | −0.006 | +247 | +231 | +252 | +236 | +142 | 6.46×10¹⁷ |
| 300 | 3×10²⁰ | +0.028 | +165 | +158 | +169 | +159 | +62 | 1.62×10¹⁸ |
| 300 | 10²¹ | +0.073 | +82 | +105 | +89 | +88 | −4 | 3.63×10¹⁸ |
| 600 | 10¹⁷ | −0.461 | +928 | +945 | +943 | +933 | +850 | 3.04×10¹⁴ |
| 600 | 3×10¹⁷ | −0.404 | +833 | +850 | +848 | +838 | +755 | 9.12×10¹⁴ |
| 600 | 10¹⁸ | −0.342 | +730 | +746 | +744 | +734 | +651 | 3.04×10¹⁵ |
| 600 | 3×10¹⁸ | −0.285 | +635 | +652 | +650 | +640 | +556 | 9.11×10¹⁵ |
| 600 | 10¹⁹ | −0.222 | +531 | +548 | +546 | +536 | +453 | 3.03×10¹⁶ |
| 600 | 3×10¹⁹ | −0.165 | +437 | +454 | +452 | +442 | +359 | 9.02×10¹⁶ |
| 600 | 10²⁰ | −0.102 | +334 | +352 | +349 | +340 | +256 | 2.93×10¹⁷ |
| 600 | 3×10²⁰ | −0.043 | +242 | +263 | +258 | +249 | +165 | 8.22×10¹⁷ |
| 600 | 10²¹ | +0.028 | +144 | +173 | +163 | +155 | +73 | 2.25×10¹⁸ |
| 900 | 10¹⁷ | −0.755 | +978 | +1008 | +996 | +989 | +916 | 1.86×10¹⁴ |
| 900 | 3×10¹⁷ | −0.670 | +884 | +913 | +901 | +894 | +821 | 5.57×10¹⁴ |
| 900 | 10¹⁸ | −0.576 | +780 | +810 | +798 | +790 | +718 | 1.86×10¹⁵ |
| 900 | 3×10¹⁸ | −0.491 | +685 | +715 | +703 | +696 | +623 | 5.56×10¹⁵ |
| 900 | 10¹⁹ | −0.398 | +581 | +611 | +599 | +592 | +519 | 1.85×10¹⁶ |
| 900 | 3×10¹⁹ | −0.312 | +487 | +517 | +505 | +497 | +425 | 5.54×10¹⁶ |
| 900 | 10²⁰ | −0.218 | +384 | +414 | +401 | +394 | +322 | 1.82×10¹⁷ |
| 900 | 3×10²⁰ | −0.131 | +290 | +321 | +308 | +301 | +229 | 5.28×10¹⁷ |
| 900 | 10²¹ | −0.030 | +189 | +224 | +209 | +202 | +131 | 1.57×10¹⁸ |

With four different tenths of the k-points left out of the fit, the mean S at 300 K and 10¹⁹ holes per cm³ is +423.7, +423.7, +423.9 and +423.5.

With electrons, BoltzTraP2's sums give the following, with S in μV/K:

| T (K) | Net doping per cm³ | Fermi level into the band (eV) | S xx | S yy | S zz | Mean S | Mean S in the second model | σ/τ (S/(m s)) |
| --- | --- | --- | --- | --- | --- | --- | --- | --- |
| 300 | 10¹⁷ | −0.104 | −563 | −560 | −561 | −561 | −507 | 7.32×10¹⁵ |
| 300 | 3×10¹⁷ | −0.075 | −468 | −466 | −467 | −467 | −413 | 2.19×10¹⁶ |
| 300 | 10¹⁸ | −0.043 | −365 | −363 | −364 | −364 | −311 | 7.30×10¹⁶ |
| 300 | 3×10¹⁸ | −0.012 | −274 | −271 | −272 | −272 | −221 | 2.18×10¹⁷ |
| 300 | 10¹⁹ | +0.030 | −180 | −176 | −178 | −178 | −132 | 7.14×10¹⁷ |
| 300 | 3×10¹⁹ | +0.085 | −107 | −102 | −104 | −105 | −66 | 2.05×10¹⁸ |
| 300 | 10²⁰ | +0.186 | −48 | −40 | −46 | −46 | −4 | 5.58×10¹⁸ |
| 300 | 3×10²⁰ | +0.289 | −33 | +2 | −28 | −24 | +72 | 8.59×10¹⁸ |
| 300 | 10²¹ | +0.370 | −49 | −36 | −26 | −35 | +105 | 1.19×10¹⁹ |
| 600 | 10¹⁷ | −0.270 | −661 | −650 | −656 | −656 | −597 | 6.00×10¹⁵ |
| 600 | 3×10¹⁷ | −0.213 | −566 | −555 | −562 | −562 | −502 | 1.80×10¹⁶ |
| 600 | 10¹⁸ | −0.150 | −463 | −452 | −458 | −458 | −399 | 5.99×10¹⁶ |
| 600 | 3×10¹⁸ | −0.092 | −370 | −358 | −365 | −365 | −306 | 1.78×10¹⁷ |
| 600 | 10¹⁹ | −0.024 | −270 | −258 | −265 | −265 | −206 | 5.80×10¹⁷ |
| 600 | 3×10¹⁹ | +0.047 | −186 | −172 | −180 | −180 | −121 | 1.62×10¹⁸ |
| 600 | 10²⁰ | +0.143 | −114 | −92 | −106 | −105 | −36 | 4.16×10¹⁸ |
| 600 | 3×10²⁰ | +0.238 | −82 | −46 | −67 | −68 | +36 | 7.26×10¹⁸ |
| 600 | 10²¹ | +0.341 | −72 | −46 | −48 | −57 | +107 | 1.11×10¹⁹ |
| 900 | 10¹⁷ | −0.487 | −750 | −727 | −738 | −740 | −668 | 3.62×10¹⁵ |
| 900 | 3×10¹⁷ | −0.402 | −655 | −633 | −644 | −645 | −573 | 1.09×10¹⁶ |
| 900 | 10¹⁸ | −0.308 | −552 | −529 | −540 | −542 | −470 | 3.61×10¹⁶ |
| 900 | 3×10¹⁸ | −0.222 | −458 | −435 | −446 | −448 | −375 | 1.08×10¹⁷ |
| 900 | 10¹⁹ | −0.127 | −357 | −334 | −345 | −346 | −273 | 3.50×10¹⁷ |
| 900 | 3×10¹⁹ | −0.037 | −269 | −245 | −256 | −258 | −183 | 9.86×10¹⁷ |
| 900 | 10²⁰ | +0.070 | −186 | −158 | −171 | −174 | −90 | 2.71×10¹⁸ |
| 900 | 3×10²⁰ | +0.176 | −133 | −99 | −112 | −117 | −13 | 5.55×10¹⁸ |
| 900 | 10²¹ | +0.303 | −96 | −69 | −69 | −80 | +69 | 9.88×10¹⁸ |

With four different tenths of the k-points left out of the fit, the mean S at 300 K and 10¹⁹ electrons per cm³ is −178.2, −178.4, −177.6 and −178.0.

### Limits

The error bar on a Seebeck coefficient from the bands alone is its largest change when a tenth of the k-points is left out of the fit. That covers the sampling alone, and not the functional or the model. Spin–orbit coupling is left out of S4, though heavy elements make up much of a band edge in the run that relaxed the cell, so that side's mass is uncertain. No power factor is given for holes. The holes' conductivity mass is over 3 electron masses, so they would go only about an atomic spacing between collisions, and band transport doesn't describe them. No power factor is given for electrons. It would need the static permittivity and the elastic constants of this cell from DFT. The holes are so heavy that they may hop, and the Seebeck coefficient of a band then doesn't apply. The bands are taken as rigid, and as they are at 0 K. Whether the crystal can be doped so far, or survives these temperatures, isn't decided here.
